# Simulated properties of Y2V4Cu3O16, polymorph S3

The nominal charges in Y2V4Cu3O16 are Y +3, V +5, Cu +2 and O -2. A structure search gave the polymorphs and their orderings their names. “The learned potential” is the interatomic potential of that search. Our DFT code, like VASP, is a plane-wave DFT code. r²SCAN+EpsX is a hybrid whose share of exact exchange is set by the crystal's calculated ε∞. These logs supplement a report on the compound, whose other calculations supply the inputs that aren't derived here.

S3, an ordered state, as relaxed in r²SCAN+rVV10 with no U, in fractional coordinates:
P1; a 5.121, b 6.492, c 18.838, α 86.6, β 87.9, γ 68.0
Y 0.600 0.549 0.720
Y 0.906 0.945 0.778
Y 0.101 0.054 0.220
Y 0.400 0.452 0.280
V 0.503 0.756 0.903
V 0.003 0.737 0.596
V 0.176 0.354 0.839
V 0.328 0.137 0.660
V 0.999 0.263 0.404
V 0.516 0.245 0.097
V 0.673 0.863 0.340
V 0.813 0.638 0.160
Cu 0.715 0.202 0.928
Cu 0.503 0.998 0.500
Cu 0.762 0.305 0.569
Cu 0.227 0.702 0.429
Cu 0.014 0.479 0.001
Cu 0.116 0.847 0.055
O 0.807 0.567 0.606
O 0.778 0.001 0.563
O 0.152 0.756 0.676
O 0.020 0.218 0.710
O 0.276 0.387 0.923
O 0.729 0.494 0.937
O 0.480 0.332 0.646
O 0.238 0.635 0.532
O 0.356 0.735 0.823
O 0.482 0.275 0.789
O 0.238 0.094 0.577
O 0.764 0.365 0.468
O 0.927 0.585 0.798
O 0.577 0.909 0.703
O 0.693 0.931 0.893
O 0.022 0.162 0.853
O 0.320 0.085 0.109
O 0.293 0.501 0.060
O 0.650 0.268 0.178
O 0.501 0.722 0.209
O 0.770 0.901 0.423
O 0.226 0.999 0.437
O 0.953 0.843 0.146
O 0.778 0.124 0.033
O 0.850 0.241 0.325
O 0.978 0.785 0.289
O 0.756 0.576 0.079
O 0.256 0.862 0.964
O 0.423 0.090 0.297
O 0.066 0.421 0.206
O 0.192 0.435 0.393
O 0.524 0.667 0.354
Y has 8 O at 2.29–2.45 Å; V has 4 O at 1.66–1.76 Å; Cu has 4 or 5 O at 1.85–2.21 Å (uncounted ones from 2.31).
By those neighbours, the Y polyhedra share edges with one another and form sheets; no two V share an anion; the Cu polyhedra share corners with one another and form chains and sheets. All the bonds between cations and anions together form a three-dimensional network.

A calculation below may use another cell or other axes, or relax the structure again.

## Magnetism of Y2V4Cu3O16, polymorph S3

These runs look for the magnetic ground state. They fix a Hubbard U, try several fillings of the open shells, and go on to compare spin orders where there are any to compare.

Starting structure, polymorph S3, as r²SCAN+rVV10 relaxed it
atoms  volume (Å³ an atom)
50     11.590

Our DFT code, linear response in r²SCAN+U, polymorph S3, in a first state, with U in = Cu 4.0 eV, cell repeated 1×1×1
Crystal: 50 atoms, lattice volume = 579.521 Å³
Cu (atom 40 and its equivalents): n₀ = 9.1982, χ₀ = -0.0840 eV⁻¹, χ = -0.0664 eV⁻¹, U = 3.144 eV
Cu (atom 41 and its equivalents): n₀ = 9.2507, χ₀ = -0.0880 eV⁻¹, χ = -0.0660 eV⁻¹, U = 3.773 eV
Cu (atom 42 and its equivalents): n₀ = 9.1976, χ₀ = -0.0854 eV⁻¹, χ = -0.0666 eV⁻¹, U = 3.308 eV
Cu (atom 43 and its equivalents): n₀ = 9.1968, χ₀ = -0.0849 eV⁻¹, χ = -0.0666 eV⁻¹, U = 3.246 eV
Cu (atom 44 and its equivalents): n₀ = 9.2541, χ₀ = -0.0899 eV⁻¹, χ = -0.0669 eV⁻¹, U = 3.813 eV
Cu (atom 45 and its equivalents): n₀ = 9.2224, χ₀ = -0.0855 eV⁻¹, χ = -0.0663 eV⁻¹, U = 3.388 eV

Our DFT code, linear response in r²SCAN+U, polymorph S3, in the lowest state of the search below, with U in = Cu 3.45 eV, cell repeated 1×1×1
Crystal: 50 atoms, lattice volume = 579.521 Å³
Cu (atom 40 and its equivalents): n₀ = 9.2056, χ₀ = -0.0888 eV⁻¹, χ = -0.0689 eV⁻¹, U = 3.260 eV
Cu (atom 41 and its equivalents): n₀ = 9.2543, χ₀ = -0.0913 eV⁻¹, χ = -0.0673 eV⁻¹, U = 3.886 eV
Cu (atom 42 and its equivalents): n₀ = 9.2044, χ₀ = -0.0900 eV⁻¹, χ = -0.0688 eV⁻¹, U = 3.421 eV
Cu (atom 43 and its equivalents): n₀ = 9.2038, χ₀ = -0.0896 eV⁻¹, χ = -0.0689 eV⁻¹, U = 3.361 eV
Cu (atom 44 and its equivalents): n₀ = 9.2576, χ₀ = -0.0930 eV⁻¹, χ = -0.0682 eV⁻¹, U = 3.911 eV
Cu (atom 45 and its equivalents): n₀ = 9.2280, χ₀ = -0.0892 eV⁻¹, χ = -0.0680 eV⁻¹, U = 3.492 eV

U by element, polymorph S3. The U used comes from the state before the last search, as the mean over that element's sites, and the last column is how far it moves when recalculated in that search's lowest state
element  U used (eV)  from             change (eV)
Cu       3.45         linear response  0.11

Occupation-matrix control in r²SCAN+U, polymorph S3, Cu with 9 electrons: 5 of 5 starts converged, and the lowest 5 end within 1 meV an ion of each other
above lowest (eV an ion)  gap (eV)  moments (μB)
0.0000                    1.59      O |m| 0.00 to 0.11 Cu |m| 0.68 to 0.74

Our DFT code, U-ramping in r²SCAN+U, polymorph S3 (some columns)
ramp step   1: up U = 0.0000 eV  F+E_penalty+E_count = -96796.15381922 eV  (n_scf = 26, accepted)
ramp step   2: up U = 0.2500 eV  F+E_penalty+E_count = -96795.88832346 eV  (n_scf = 12, accepted)
ramp step   3: up U = 0.5000 eV  F+E_penalty+E_count = -96795.62664498 eV  (n_scf = 12, accepted)
ramp step   4: up U = 1.0000 eV  F+E_penalty+E_count = -96795.11414129 eV  (n_scf = 13, accepted)
ramp step   5: up U = 1.5000 eV  F+E_penalty+E_count = -96794.61527665 eV  (n_scf = 13, accepted)
ramp step   6: up U = 2.2500 eV  F+E_penalty+E_count = -96793.89083066 eV  (n_scf = 15, accepted)
ramp step   7: up U = 3.0000 eV  F+E_penalty+E_count = -96793.19326317 eV  (n_scf = 15, accepted)
ramp step   8: up U = 3.4500 eV  F+E_penalty+E_count = -96792.78703315 eV  (n_scf = 15, accepted)

The routes to the ground state at that U, polymorph S3. Each is named for its start, which the run is free to leave. The fillings tried have the nominal charge's count of electrons, or one within an electron of it. Where none of them beat the state that the search began with, an element's lowest filling is that state's
route                          E (eV)        gap (eV)  moments (μB)
lowest of all                  -96792.78746  1.623     O |m| 0.00 to 0.11 Cu +0.74,-0.68,-0.74,-0.74,+0.68,+0.70
each element's lowest filling  -96792.78702  1.594     O |m| 0.00 to 0.11 Cu +0.74,+0.68,+0.74,+0.74,+0.68,+0.70
Our code's search              -96792.78746  1.623     O |m| 0.00 to 0.11 Cu +0.74,-0.68,-0.74,-0.74,+0.68,+0.70
U-ramping                      -96792.78703  1.591     O |m| 0.00 to 0.11 Cu +0.74,+0.68,+0.74,+0.74,+0.68,+0.70

The state that goes on, after relaxation of the cell and atoms in r²SCAN+U+D4, polymorph S3
state      atoms  volume (Å³ an atom)  space group  E (eV)        gap (eV)  moments (μB)
filling 1  50     11.634               P1           -96797.27427  1.594     O |m| 0.00 to 0.11 Cu +0.75,+0.69,+0.74,+0.74,+0.68,+0.71

The primitive cell to which the supercells and wavevectors below refer, and its spins, polymorph S3
a =   5.1209  -0.0074  -0.0075  (Å; length 5.121)
b =   2.4294   6.0245  -0.0132  (Å; length 6.496)
c =   0.7834   0.9725  18.8417  (Å; length 18.883)
element  fractional position   moment (μB)
Cu       0.7162 0.2014 0.9278  +0.75
Cu       0.5021 0.9990 0.4998  +0.69
Cu       0.7802 0.2964 0.5709  +0.74
Cu       0.2155 0.7076 0.4275  +0.74
Cu       0.0126 0.4805 0.0012  +0.68
Cu       0.1267 0.8509 0.0569  +0.71

Collinear spin orders in r²SCAN+U, polymorph S3: the lowest 14 of 35, each against parallel spins in its own supercell (rows of the matrix on the primitive cell)
supercell    spins         above parallel (meV a primitive cell)  gap (eV)
200/010/001  uuuududdddud  -10.061                                1.79
101/010/002  udddudduuudu  -9.761                                 1.78
101/010/002  uuuuuddddddu  -9.688                                 1.78
200/010/001  udddduduuuud  -9.451                                 1.78
110/020/001  ududdududuud  -5.988                                 1.78
101/010/002  uuduuddduddu  -5.633                                 1.79
110/020/001  ududddduduuu  -5.444                                 1.79
110/020/001  uududddduduu  -4.737                                 1.79
101/010/002  uddduuduuudd  -3.345                                 1.73
100/010/001  udddud        -2.217                                 1.66
100/010/001  uuuuud        -2.042                                 1.65
110/020/001  uuuududdddud  -1.979                                 1.79
100/010/001  uuudud        -0.140                                 1.69
101/010/002  uuduuudduddd  0.121                                  1.77

The order that is called the lowest from here on, polymorph S3
uuuududdddud in 200/010/001

Our DFT code, HSE06, polymorph S3, the lowest order, run in supercell 200/010/001
Crystal: 100 atoms, lattice volume = 1163.413 Å³
Magnetization: 0.0000 μB (454.0000 up, 454.0000 down)
Absolute magnetization: 12.4815 μB (∫|ρ↑−ρ↓|, with the PAW one-centre terms)
E sigma→0 (E₀):  -193244.942551 eV

Our DFT code, HSE06, polymorph S3, a rival (udddduduuuud in 200/010/001), run in supercell 200/010/001
Crystal: 100 atoms, lattice volume = 1163.413 Å³
Magnetization: 0.0000 μB (454.0000 up, 454.0000 down)
Absolute magnetization: 12.4925 μB (∫|ρ↑−ρ↓|, with the PAW one-centre terms)
E sigma→0 (E₀):  -193244.941966 eV

That rival above the lowest order, polymorph S3. It is the closest among the orders that fit one supercell with the lowest, kept their moments before the hybrid and differ from it in the fitted pairs' alignments. The hybrid's difference is rounded to a hundredth of a meV
functional  meV a primitive cell
r²SCAN+U    0.611
HSE06       0.290
other orders that lie below that rival in r²SCAN+U and weren't run in HSE06: 2, the nearest within 0.300 meV of the lowest

The lowest order after its own relaxation in r²SCAN+U+D4, polymorph S3. A supercell has its own k-mesh, so this energy doesn't compare with the primitive cell's
state         atoms  volume (Å³ an atom)  space group  E (eV)         gap (eV)  moments (μB)
lowest order  100    11.632               P1           -193594.57025  1.786     O |m| 0.00 to 0.10 Cu |m| 0.68 to 0.74



Our DFT code, the lowest of the runs with spin–orbit coupling, polymorph S3. Fully relativistic potentials give this energy a zero of its own.
r²SCAN+U gives a shell that isn't half full too little orbital moment, in an f shell by several times, so its orbital and total moments here are unreliable
Magnetization: |M| = 0.0000 μB,  M = (-0.0000, +0.0000, +0.0000) μB
E sigma→0 (E₀):  -193511.984987 eV
--- Hubbard shell moments (per corrected site; Tr N in electrons; μ in μ_B) ---
  shell 0 (Cu): Tr N=9.2077  μ_S=(+0.4433, -0.2616, -0.4875)  μ_L=(+0.0509, -0.0164, -0.0441)  μ=(+0.4942, -0.2780, -0.5316)
  shell 1 (Cu): Tr N=9.2524  μ_S=(+0.3975, -0.2347, -0.4372)  μ_L=(+0.0159, -0.0112, -0.0168)  μ=(+0.4134, -0.2459, -0.4540)
  shell 2 (Cu): Tr N=9.2028  μ_S=(+0.4435, -0.2617, -0.4878)  μ_L=(+0.0499, -0.0185, -0.0377)  μ=(+0.4934, -0.2802, -0.5255)
  shell 3 (Cu): Tr N=9.2048  μ_S=(+0.4429, -0.2614, -0.4872)  μ_L=(+0.0479, -0.0165, -0.0412)  μ=(+0.4908, -0.2779, -0.5284)
  shell 4 (Cu): Tr N=9.2579  μ_S=(-0.3919, +0.2314, +0.4312)  μ_L=(-0.0153, +0.0115, +0.0163)  μ=(-0.4072, +0.2429, +0.4474)
  (the other shells' lines are left out)

Our DFT code, high-frequency dielectric tensor by linear response in HSE06, polymorph S3, and the hybrid's share of exact exchange
  4.455    0.032   -0.059
  0.032    4.251   -0.006
 -0.059   -0.006    4.671
3 / trace = 3 / 13.377 = 0.224
Our DFT code warned that the k-mesh looks too coarse for this response.

On the structure relaxed in r2SCAN+EpsX+D4, polymorph S3 (100 atoms, P1, 11.44 Å³ an atom). The gaps are between the points of a coarse k-mesh, and so are upper limits
method and order                E (eV)         gap (eV)  net moment (μB)  moments (μB)
r2SCAN+EpsX+D4, lowest order    -193524.42646  4.24      0.0              Cu |m| 0.75 to 0.81
r2SCAN+EpsX+D4, parallel spins  -193524.42043  4.058     12.0             Cu |m| 0.76 to 0.81
HSE06+D4, lowest order          -193265.07889  3.122     0.0              Cu |m| 0.72 to 0.78

The lowest order's own cell after that relaxation, and its moments over 0.3 μB, polymorph S3
a =  -2.4153  -5.9931   0.0062  (Å; length 6.461)
b =  -7.7694   6.0088   0.0053  (Å; length 9.822)
c =  -0.7851  -0.9864 -18.7299  (Å; length 18.772)
element  fractional position   moment (μB)
Cu       0.9409 0.1428 0.0722  +0.81
Cu       0.2498 0.2489 0.5003  +0.76
Cu       0.8128 0.1076 0.4288  +0.81
Cu       0.6849 0.3942 0.5730  +0.81
Cu       0.0141 0.4944 0.9989  -0.76
Cu       0.5837 0.4350 0.9427  +0.78
Cu       0.4409 0.6428 0.0722  -0.81
Cu       0.7498 0.7489 0.5003  -0.76
Cu       0.3128 0.6076 0.4288  -0.81
Cu       0.1850 0.8942 0.5730  -0.81
Cu       0.5141 0.9944 0.9989  +0.76
Cu       0.0837 0.9350 0.9427  -0.78

### Limits

An order is the lowest only among the collinear ones that were tried, and on the one state of the open shells that they started from. Any temperature is for classical spins with fitted couplings. For an open f shell that isn't half filled, those leave out the shell's large anisotropy, and the temperature is no prediction.

## Charges and bonding of Y2V4Cu3O16 in polymorph S3

It is one ordered structure, in space group P1.

Bader's analysis divides space at the surfaces across which the electron density has no gradient, so that each nucleus has a basin. The basins were found in the density of all electrons, rebuilt from the projector-augmented waves, with the weights of Yu and Trinkle in critic2. The smooth valence density was then added up in them, since a grid can't resolve the cusps at the nuclei.

The cell has 50 atoms, and these vectors in Å, which fix the axes x, y and z and all fractional coordinates: a₁ = (5.1206, -0.0026, -0.0157); a₂ = (2.4350, 6.0180, -0.0182); a₃ = (0.7541, 0.9681, 18.7978). The density is that of r²SCAN+rVV10 in VASP at 600 eV, on a 4×3×1 mesh of k-points, and is tabulated on a grid of 90×120×320 points. A Hubbard U − J of 3.6 eV on the d shell of Cu is added, as calculated in VASP for this composition, chosen within the range tried to match HSE06's moment, and the structure is kept as it was relaxed, without a U and with the relaxation's own spins. The spins are in the lowest collinear order that was found for a cell of 50 atoms, with opposed sublattices.

```
       N       E                     dE             d eps       ncg     rms          rms(c)
DAV:   1     0.154912141863E+05    0.15491E+05   -0.20222E+05  8824   0.307E+03
DAV:   2     0.381630545685E+04   -0.11675E+05   -0.11125E+05  9176   0.138E+03
DAV:   3     0.433711735519E+03   -0.33826E+04   -0.31658E+04 13288   0.951E+02
DAV:   4    -0.486595758233E+03   -0.92031E+03   -0.80102E+03 15256   0.622E+02
DAV:   5    -0.785013344370E+03   -0.29842E+03   -0.27933E+03 15392   0.418E+02
DAV:   6    -0.848955978002E+03   -0.63943E+02   -0.62918E+02 15360   0.231E+02    0.102E+02
DAV:   7    -0.585072563253E+03    0.26388E+03   -0.22418E+02 14648   0.186E+02    0.696E+01
DAV:   8    -0.600001699991E+03   -0.14929E+02   -0.35393E+02 15008   0.157E+02    0.761E+01
DAV:   9    -0.593596855422E+03    0.64048E+01   -0.81055E+01 14640   0.100E+02    0.687E+01
DAV:  10    -0.596560239254E+03   -0.29634E+01   -0.12107E+01 15104   0.270E+01    0.699E+01
DAV:  11    -0.570928060311E+03    0.25632E+02   -0.30593E+01 14032   0.940E+01    0.459E+01
DAV:  12    -0.575483511055E+03   -0.45555E+01   -0.38336E+01 14552   0.650E+01    0.276E+01
DAV:  13    -0.571951190349E+03    0.35323E+01   -0.64663E+00 13512   0.606E+01    0.188E+01
DAV:  14    -0.571984596375E+03   -0.33406E-01   -0.45379E+00 14872   0.285E+01    0.159E+01
DAV:  15    -0.572327458954E+03   -0.34286E+00   -0.83786E-01 13760   0.111E+01    0.168E+01
DAV:  16    -0.572327347636E+03    0.11132E-03   -0.17471E-01 15368   0.315E+00    0.168E+01
DAV:  17    -0.572303676886E+03    0.23671E-01   -0.45676E-02 14976   0.185E+00    0.167E+01
DAV:  18    -0.571509993726E+03    0.79368E+00   -0.93135E-01 14296   0.122E+01    0.147E+01
DAV:  19    -0.571490150734E+03    0.19843E-01   -0.47535E-01 14696   0.602E+00    0.147E+01
DAV:  20    -0.571610449035E+03   -0.12030E+00   -0.17334E-01 14936   0.337E+00    0.159E+01
DAV:  21    -0.572059748898E+03   -0.44930E+00   -0.41332E-01 14160   0.890E+00    0.186E+01
DAV:  22    -0.571575360783E+03    0.48439E+00   -0.73840E-01 13144   0.162E+01    0.153E+01
DAV:  23    -0.571432620958E+03    0.14274E+00   -0.41158E-01 14552   0.512E+00    0.135E+01
DAV:  24    -0.571774133555E+03   -0.34151E+00   -0.67687E+00 12928   0.461E+01    0.102E+01
DAV:  25    -0.572101660828E+03   -0.32753E+00   -0.26671E+00 14568   0.126E+01    0.126E+01
DAV:  26    -0.572291667452E+03   -0.19001E+00   -0.37891E-01 14800   0.666E+00    0.139E+01
DAV:  27    -0.571332953278E+03    0.95871E+00   -0.80910E-01 13736   0.149E+01    0.950E+00
DAV:  28    -0.571122336565E+03    0.21062E+00   -0.56781E-01 14592   0.403E+00    0.697E+00
DAV:  29    -0.570849779683E+03    0.27256E+00   -0.51574E-01 14568   0.831E+00    0.360E+00
DAV:  30    -0.570797916727E+03    0.51863E-01   -0.27415E-01 14928   0.471E+00    0.207E+00
DAV:  31    -0.570771184041E+03    0.26733E-01   -0.11982E-01 14600   0.319E+00    0.933E-01
DAV:  32    -0.570772624878E+03   -0.14408E-02   -0.42257E-02 15128   0.174E+00    0.702E-01
DAV:  33    -0.570777013200E+03   -0.43883E-02   -0.82180E-03 13112   0.133E+00    0.717E-01
DAV:  34    -0.570786296543E+03   -0.92833E-02   -0.14879E-02 14296   0.128E+00    0.138E+00
DAV:  35    -0.570778060785E+03    0.82358E-02   -0.79979E-03 13672   0.151E+00    0.101E+00
DAV:  36    -0.570776295767E+03    0.17650E-02   -0.48802E-03 13720   0.424E-01    0.762E-01
DAV:  37    -0.570773363906E+03    0.29319E-02   -0.57084E-03 14360   0.854E-01    0.417E-01
DAV:  38    -0.570772866818E+03    0.49709E-03   -0.26880E-03 14424   0.476E-01    0.255E-01
DAV:  39    -0.570772462181E+03    0.40464E-03   -0.10389E-03 14072   0.399E-01    0.126E-01
DAV:  40    -0.570772412814E+03    0.49367E-04   -0.31045E-04 11528   0.210E-01    0.108E-01
DAV:  41    -0.570772357328E+03    0.55486E-04   -0.82905E-05  8544   0.145E-01    0.892E-02
DAV:  42    -0.570772315140E+03    0.42188E-04   -0.30350E-05  6336   0.119E-01    0.741E-02
DAV:  43    -0.570772311452E+03    0.36883E-05   -0.24691E-05  6272   0.630E-02
   1 F= -.57077231E+03 E0= -.57077231E+03  d E =-.131564E-21  mag=    -2.0000
```

This is critic2's table, with the atoms in order of atomic number. Volumes are in bohr³, each of 0.14818 Å³. The last column has the valence electrons in each basin, and the columns cp, ncp and mult, which label the sites, aren't used. Nor are Pop and Lap, the sums of the whole density and its Laplacian, which the cusps spoil.

```
* Integrated atomic properties
# Integrable properties 1 to 4
# Id   cp   ncp   Name  Z   mult     Volume            Pop             Lap          electrons
  1    1    1      O    8   --   9.38305769E+01  9.14089789E+00 -9.28108609E-01  7.13265874E+00
  2    2    2      O    8   --   7.72813097E+01  9.13411836E+00  4.24149609E-01  7.09013439E+00
  3    3    3      O    8   --   8.98105693E+01  9.14948201E+00 -1.20954535E+00  7.17137773E+00
  4    4    4      O    8   --   8.82423827E+01  9.19170452E+00 -1.26863295E-01  7.16626924E+00
  5    5    5      O    8   --   8.57243237E+01  9.03805856E+00  2.28649510E-01  7.05291374E+00
  6    6    6      O    8   --   7.80111120E+01  9.08432459E+00  2.47063213E-01  7.08786511E+00
  7    7    7      O    8   --   8.08551962E+01  9.11579404E+00 -5.31367827E-03  7.09883209E+00
  8    8    8      O    8   --   9.75061047E+01  8.94098468E+00  2.65169034E-01  6.95194478E+00
  9    9    9      O    8   --   8.97093723E+01  9.14618957E+00 -7.71270116E-02  7.15653512E+00
  10   10   10     O    8   --   8.76708390E+01  9.13731112E+00 -7.67006401E-02  7.15550590E+00
  11   11   11     O    8   --   8.67632802E+01  9.00913587E+00 -5.93853855E-02  7.02251442E+00
  12   12   12     O    8   --   9.76816239E+01  8.96716861E+00 -4.76385517E-01  6.96001140E+00
  13   13   13     O    8   --   8.54451366E+01  9.14326404E+00  1.39958612E+00  7.16336398E+00
  14   14   14     O    8   --   8.51973196E+01  9.22539551E+00  2.27055424E+00  7.16898273E+00
  15   15   15     O    8   --   9.40544486E+01  9.11280601E+00 -2.17452853E+00  7.12650187E+00
  16   16   16     O    8   --   8.10557793E+01  9.08825052E+00  3.07986801E-01  7.08576469E+00
  17   17   17     O    8   --   9.88901708E+01  9.10808676E+00 -4.50892434E-01  7.06480228E+00
  18   18   18     O    8   --   7.97491437E+01  9.04008057E+00 -1.81073988E-01  7.05446324E+00
  19   19   19     O    8   --   8.73281487E+01  9.15431087E+00 -1.77067326E-01  7.15716412E+00
  20   20   20     O    8   --   8.97058855E+01  9.18528876E+00 -7.79262172E-02  7.16291166E+00
  21   21   21     O    8   --   8.60796425E+01  9.02436918E+00  2.55400924E-02  7.04074050E+00
  22   22   22     O    8   --   7.73533644E+01  9.09211119E+00  6.81251526E-03  7.09395495E+00
  23   23   23     O    8   --   8.06477867E+01  9.12759265E+00  1.46297616E-01  7.11748473E+00
  24   24   24     O    8   --   9.17069464E+01  9.06973306E+00  1.54534590E-01  7.07342935E+00
  25   25   25     O    8   --   8.95344623E+01  9.15177290E+00 -3.57107520E-01  7.14867025E+00
  26   26   26     O    8   --   8.81364734E+01  9.14188711E+00 -1.12603251E-01  7.15016334E+00
  27   27   27     O    8   --   9.03940082E+01  9.04546823E+00 -1.45555489E-01  6.98774851E+00
  28   28   28     O    8   --   9.60895522E+01  8.94273662E+00 -1.25684684E-01  6.96352302E+00
  29   29   29     O    8   --   8.56181071E+01  9.19214013E+00  1.20242412E+00  7.16395606E+00
  30   30   30     O    8   --   8.54698494E+01  9.16316740E+00  2.47908717E-01  7.15879943E+00
  31   31   31     O    8   --   9.39083968E+01  9.12207621E+00  3.60087339E-01  7.13316543E+00
  32   32   32     O    8   --   8.16672293E+01  9.14151477E+00  1.89348407E-01  7.09639090E+00
  33   33   33     V    23  --   4.92280401E+01  2.12600008E+01  2.46505276E+00  1.07417863E+01
  34   34   34     V    23  --   4.91333684E+01  2.02612188E+01  6.77110280E-01  1.07516826E+01
  35   35   35     V    23  --   4.75494472E+01  2.01017383E+01 -2.18148875E-01  1.07434983E+01
  36   36   36     V    23  --   4.75730225E+01  2.04458026E+01  4.70260004E-01  1.07438345E+01
  37   37   37     V    23  --   4.90767921E+01  2.06667509E+01 -8.36315276E-02  1.07490219E+01
  38   38   38     V    23  --   4.87839165E+01  2.04926389E+01  4.74616679E-01  1.07487570E+01
  39   39   39     V    23  --   4.76221570E+01  2.03503788E+01 -1.65799765E-02  1.07434417E+01
  40   40   40     V    23  --   4.77243658E+01  2.02815019E+01  2.31592226E-01  1.07416089E+01
  41   41   41     Cu   29  --   6.23539531E+01  2.70211782E+01 -6.28254828E-01  1.76544989E+01
  42   42   42     Cu   29  --   7.43554158E+01  2.95041190E+01  5.81855148E-01  1.77279470E+01
  43   43   43     Cu   29  --   6.30668198E+01  2.67472107E+01  1.33620975E-01  1.76520704E+01
  44   44   44     Cu   29  --   6.26714390E+01  2.70305428E+01 -8.87437981E-01  1.76494403E+01
  45   45   45     Cu   29  --   7.21642297E+01  2.66674059E+01  5.46977153E-03  1.77381725E+01
  46   46   46     Cu   29  --   6.73232422E+01  2.67612318E+01 -4.87549925E-02  1.76824472E+01
  47   47   47     Y    39  --   8.02629521E+01  3.58408814E+01 -1.38715647E+00  8.69561183E+00
  48   48   48     Y    39  --   8.04334526E+01  3.59642584E+01 -1.34535419E+00  8.69437945E+00
  49   49   49     Y    39  --   8.06511194E+01  3.55007819E+01 -3.06781031E-01  8.68819956E+00
  50   50   50     Y    39  --   7.97128961E+01  3.55498497E+01 -8.31720978E-01  8.69506119E+00
------------------------------------------------------------------------------------------------
  Sum                            3.91080517E+03  7.61774713E+02 -1.69262382E-11  4.54000003E+02
```

critic2 took 14.8 s, reading the grids included, with 16 threads (AMD EPYC).

The basins hold 454.000 of the cell's 454 valence electrons, and fill 579.52 of its 579.52 Å³. An atom's charge is the valence count that the calculation gives it, less the electrons N in its basin. Its radius is that of a sphere of the basin's volume.

The moments are sums of VASP's spin density in soft-edged spheres round the atoms, as large as can be without overlapping (radii Cu 0.84 Å). They miss the spin between the spheres, so they can lie below VASP's projected moments.

| Site | Atoms | Fractional position | Valence | N | Charge (e) | Volume (Å³) | Radius (Å) | Moment in a sphere (μB) |
| --- | --- | --- | --- | --- | --- | --- | --- | --- |
| Y1 | 1 | 0.600 0.549 0.720 | 11 | 8.696 | +2.304 | 11.89 | 1.42 | 0.00 |
| Y2 | 1 | 0.906 0.945 0.778 | 11 | 8.694 | +2.306 | 11.92 | 1.42 | 0.00 |
| Y3 | 1 | 0.101 0.054 0.220 | 11 | 8.688 | +2.312 | 11.95 | 1.42 | 0.00 |
| Y4 | 1 | 0.400 0.452 0.280 | 11 | 8.695 | +2.305 | 11.81 | 1.41 | 0.00 |
| V1 | 1 | 0.503 0.756 0.903 | 13 | 10.742 | +2.258 | 7.29 | 1.20 | +0.01 |
| V2 | 1 | 0.003 0.737 0.596 | 13 | 10.752 | +2.248 | 7.28 | 1.20 | -0.03 |
| V3 | 1 | 0.176 0.354 0.839 | 13 | 10.743 | +2.257 | 7.05 | 1.19 | +0.02 |
| V4 | 1 | 0.328 0.137 0.660 | 13 | 10.744 | +2.256 | 7.05 | 1.19 | -0.02 |
| V5 | 1 | 0.999 0.263 0.404 | 13 | 10.749 | +2.251 | 7.27 | 1.20 | -0.02 |
| V6 | 1 | 0.516 0.245 0.097 | 13 | 10.749 | +2.251 | 7.23 | 1.20 | -0.01 |
| V7 | 1 | 0.673 0.863 0.340 | 13 | 10.743 | +2.257 | 7.06 | 1.19 | -0.02 |
| V8 | 1 | 0.813 0.638 0.160 | 13 | 10.742 | +2.258 | 7.07 | 1.19 | +0.01 |
| Cu1 | 1 | 0.715 0.202 0.928 | 19 | 17.654 | +1.346 | 9.24 | 1.30 | +0.77 |
| Cu2 | 1 | 0.503 0.998 0.500 | 19 | 17.728 | +1.272 | 11.02 | 1.38 | -0.72 |
| Cu3 | 1 | 0.762 0.305 0.570 | 19 | 17.652 | +1.348 | 9.35 | 1.31 | -0.77 |
| Cu4 | 1 | 0.227 0.702 0.429 | 19 | 17.649 | +1.351 | 9.29 | 1.30 | -0.77 |
| Cu5 | 1 | 0.014 0.479 0.001 | 19 | 17.738 | +1.262 | 10.69 | 1.37 | +0.72 |
| Cu6 | 1 | 0.116 0.847 0.055 | 19 | 17.682 | +1.318 | 9.98 | 1.34 | -0.74 |
| O1 | 1 | 0.807 0.567 0.606 | 6 | 7.133 | -1.133 | 13.90 | 1.49 | -0.04 |
| O2 | 1 | 0.778 0.001 0.563 | 6 | 7.090 | -1.090 | 11.45 | 1.40 | -0.08 |
| O3 | 1 | 0.152 0.756 0.676 | 6 | 7.171 | -1.171 | 13.31 | 1.47 | -0.01 |
| O4 | 1 | 0.020 0.218 0.710 | 6 | 7.166 | -1.166 | 13.08 | 1.46 | 0.00 |
| O5 | 1 | 0.276 0.387 0.923 | 6 | 7.053 | -1.053 | 12.70 | 1.45 | +0.06 |
| O6 | 1 | 0.729 0.494 0.937 | 6 | 7.088 | -1.088 | 11.56 | 1.40 | +0.07 |
| O7 | 1 | 0.480 0.332 0.646 | 6 | 7.099 | -1.099 | 11.98 | 1.42 | -0.03 |
| O8 | 1 | 0.238 0.635 0.532 | 6 | 6.952 | -0.952 | 14.45 | 1.51 | -0.02 |
| O9 | 1 | 0.356 0.735 0.823 | 6 | 7.157 | -1.157 | 13.29 | 1.47 | +0.01 |
| O10 | 1 | 0.482 0.275 0.789 | 6 | 7.155 | -1.155 | 12.99 | 1.46 | 0.00 |
| O11 | 1 | 0.238 0.094 0.577 | 6 | 7.022 | -1.022 | 12.86 | 1.45 | -0.05 |
| O12 | 1 | 0.764 0.365 0.468 | 6 | 6.960 | -0.960 | 14.47 | 1.51 | -0.03 |
| O13 | 1 | 0.927 0.585 0.798 | 6 | 7.163 | -1.163 | 12.66 | 1.45 | 0.00 |
| O14 | 1 | 0.577 0.909 0.703 | 6 | 7.169 | -1.169 | 12.62 | 1.44 | 0.00 |
| O15 | 1 | 0.693 0.931 0.893 | 6 | 7.127 | -1.127 | 13.94 | 1.49 | +0.04 |
| O16 | 1 | 0.022 0.162 0.853 | 6 | 7.086 | -1.086 | 12.01 | 1.42 | +0.03 |
| O17 | 1 | 0.320 0.085 0.109 | 6 | 7.065 | -1.065 | 14.65 | 1.52 | 0.00 |
| O18 | 1 | 0.293 0.501 0.060 | 6 | 7.054 | -1.054 | 11.82 | 1.41 | +0.02 |
| O19 | 1 | 0.650 0.268 0.178 | 6 | 7.157 | -1.157 | 12.94 | 1.46 | 0.00 |
| O20 | 1 | 0.501 0.722 0.209 | 6 | 7.163 | -1.163 | 13.29 | 1.47 | 0.00 |
| O21 | 1 | 0.769 0.901 0.423 | 6 | 7.041 | -1.041 | 12.76 | 1.45 | -0.05 |
| O22 | 1 | 0.226 0.999 0.437 | 6 | 7.094 | -1.094 | 11.46 | 1.40 | -0.08 |
| O23 | 1 | 0.953 0.843 0.146 | 6 | 7.117 | -1.117 | 11.95 | 1.42 | -0.04 |
| O24 | 1 | 0.778 0.124 0.033 | 6 | 7.073 | -1.073 | 13.59 | 1.48 | -0.03 |
| O25 | 1 | 0.850 0.241 0.325 | 6 | 7.149 | -1.149 | 13.27 | 1.47 | -0.01 |
| O26 | 1 | 0.978 0.785 0.289 | 6 | 7.150 | -1.150 | 13.06 | 1.46 | -0.01 |
| O27 | 1 | 0.756 0.576 0.079 | 6 | 6.988 | -0.988 | 13.40 | 1.47 | +0.04 |
| O28 | 1 | 0.256 0.862 0.964 | 6 | 6.963 | -0.963 | 14.24 | 1.50 | -0.02 |
| O29 | 1 | 0.423 0.090 0.297 | 6 | 7.164 | -1.164 | 12.69 | 1.45 | 0.00 |
| O30 | 1 | 0.066 0.421 0.206 | 6 | 7.159 | -1.159 | 12.67 | 1.45 | 0.00 |
| O31 | 1 | 0.192 0.435 0.393 | 6 | 7.133 | -1.133 | 13.92 | 1.49 | -0.04 |
| O32 | 1 | 0.524 0.667 0.354 | 6 | 7.096 | -1.096 | 12.10 | 1.42 | -0.03 |

For an error bar the charges were found again in r²SCAN+U with lighter settings: 500 eV, a 2×2×1 mesh, a grid of 72×90×270 points and no rVV10.

```
* Integrated atomic properties
# Integrable properties 1 to 4
# Id   cp   ncp   Name  Z   mult     Volume            Pop             Lap          electrons
  1    1    1      O    8   --   9.34091136E+01  9.20060972E+00  5.97061265E-01  7.12731631E+00
  2    2    2      O    8   --   7.70129655E+01  9.28046947E+00 -1.98650788E+00  7.08417752E+00
  3    3    3      O    8   --   8.97589207E+01  9.17259867E+00  9.09262311E-01  7.16683619E+00
  4    4    4      O    8   --   8.81648417E+01  9.11943097E+00 -1.86840112E-01  7.16107042E+00
  5    5    5      O    8   --   8.57553480E+01  9.11865390E+00  3.24616990E-01  7.04854676E+00
  6    6    6      O    8   --   7.77894178E+01  9.06038876E+00 -1.50242905E+00  7.08187772E+00
  7    7    7      O    8   --   8.06623282E+01  9.04915228E+00  6.77870670E-01  7.09457648E+00
  8    8    8      O    8   --   9.76974392E+01  8.93805149E+00  1.02888187E+00  6.94741500E+00
  9    9    9      O    8   --   8.96583195E+01  9.13322902E+00  1.96746749E-01  7.15182463E+00
  10   10   10     O    8   --   8.76063641E+01  9.15160052E+00  8.34565149E-02  7.15031736E+00
  11   11   11     O    8   --   8.66588791E+01  9.01054632E+00 -4.14111864E-01  7.01701149E+00
  12   12   12     O    8   --   9.78730439E+01  8.95616265E+00 -7.28986090E-01  6.95564614E+00
  13   13   13     O    8   --   8.51876222E+01  9.10641939E+00 -2.75668687E+00  7.15815266E+00
  14   14   14     O    8   --   8.49526616E+01  9.13449137E+00 -8.43986852E-01  7.16385354E+00
  15   15   15     O    8   --   9.36559494E+01  9.19063054E+00 -1.31521994E+00  7.12098477E+00
  16   16   16     O    8   --   8.08526080E+01  9.04622631E+00 -2.33215925E-01  7.08156713E+00
  17   17   17     O    8   --   9.86145838E+01  9.03045543E+00  6.55342919E+00  7.05984158E+00
  18   18   18     O    8   --   7.95345387E+01  9.08518762E+00  7.67514432E-01  7.04934555E+00
  19   19   19     O    8   --   8.72860497E+01  9.25384857E+00  1.29857375E-01  7.15233305E+00
  20   20   20     O    8   --   8.95816680E+01  9.15819940E+00  2.54844276E-01  7.15782807E+00
  21   21   21     O    8   --   8.60261844E+01  9.01542440E+00 -5.02170041E-01  7.03577420E+00
  22   22   22     O    8   --   7.70950720E+01  9.14656169E+00 -1.95759724E+00  7.08787773E+00
  23   23   23     O    8   --   8.04970714E+01  9.07552840E+00 -5.46871066E-02  7.11270362E+00
  24   24   24     O    8   --   9.18265194E+01  9.19274380E+00 -4.76597772E-01  7.06979711E+00
  25   25   25     O    8   --   8.94668962E+01  9.13462889E+00  1.90358895E-01  7.14370244E+00
  26   26   26     O    8   --   8.80684751E+01  9.13377873E+00 -6.44410832E-02  7.14505326E+00
  27   27   27     O    8   --   9.04292918E+01  8.96580978E+00 -1.69881248E+00  6.98182171E+00
  28   28   28     O    8   --   9.61829226E+01  8.91431804E+00 -2.16338710E-01  6.95834508E+00
  29   29   29     O    8   --   8.53879557E+01  9.12766300E+00 -9.13665582E-01  7.15891351E+00
  30   30   30     O    8   --   8.52459125E+01  9.12086212E+00 -1.34163220E+00  7.15375667E+00
  31   31   31     O    8   --   9.34845857E+01  9.22824759E+00  2.28233706E+00  7.12771737E+00
  32   32   32     O    8   --   8.14768893E+01  9.06498413E+00  4.48581102E-01  7.09225376E+00
  33   33   33     V    23  --   4.95384655E+01  2.09347225E+01  1.65161508E+00  1.07592828E+01
  34   34   34     V    23  --   4.95021353E+01  2.02902672E+01 -6.10936097E-02  1.07694306E+01
  35   35   35     V    23  --   4.79798812E+01  1.99618898E+01  9.34191249E-02  1.07619461E+01
  36   36   36     V    23  --   4.80111467E+01  2.05440893E+01 -9.39591521E-01  1.07623931E+01
  37   37   37     V    23  --   4.94345537E+01  2.09703027E+01 -1.37847308E+00  1.07667068E+01
  38   38   38     V    23  --   4.91187067E+01  2.32036399E+01 -5.59689377E+00  1.07660600E+01
  39   39   39     V    23  --   4.80496252E+01  2.01614967E+01 -3.15257337E-01  1.07618751E+01
  40   40   40     V    23  --   4.81412520E+01  1.97668849E+01 -3.02726545E-02  1.07602243E+01
  41   41   41     Cu   29  --   6.24825384E+01  2.62197514E+01  6.29857563E-01  1.76558351E+01
  42   42   42     Cu   29  --   7.45490707E+01  3.25734980E+01  3.46987617E-01  1.77307395E+01
  43   43   43     Cu   29  --   6.31869297E+01  2.67034732E+01  9.77517861E-01  1.76537925E+01
  44   44   44     Cu   29  --   6.27908206E+01  2.67678979E+01  1.25226499E+00  1.76511296E+01
  45   45   45     Cu   29  --   7.23989965E+01  2.79489544E+01 -4.15131965E-01  1.77415471E+01
  46   46   46     Cu   29  --   6.71667203E+01  2.67618159E+01  8.79851334E-01  1.76838779E+01
  47   47   47     Y    39  --   8.03889724E+01  3.50665574E+01  4.35388677E-01  8.69652840E+00
  48   48   48     Y    39  --   8.05552763E+01  3.85597904E+01  2.95665050E+00  8.69533862E+00
  49   49   49     Y    39  --   8.07624123E+01  3.61678277E+01  1.49117526E+00  8.68896168E+00
  50   50   50     Y    39  --   7.98472291E+01  3.50777207E+01  7.71094042E-01  8.69609607E+00
------------------------------------------------------------------------------------------------
  Sum                            3.91080517E+03  7.68997483E+02 -1.23365762E-11  4.54000004E+02
```

critic2 took 9.4 s, reading the grids included, with 16 threads (AMD EPYC).

Then they were found with those settings in the hybrid HSE06, with no U.

```
       N       E                     dE             d eps       ncg     rms          rms(c)
DAV:   1    -0.495107270691E+03   -0.49511E+03   -0.82786E+00  7664   0.346E+01    0.602E+00
DAV:   2    -0.494698452543E+03    0.40882E+00   -0.10743E+00  7800   0.120E+01    0.317E+00
DAV:   3    -0.494753537475E+03   -0.55085E-01   -0.42136E-01  8032   0.650E+00    0.297E+00
DAV:   4    -0.494736050398E+03    0.17487E-01   -0.51480E-02  7144   0.285E+00    0.210E+00
DAV:   5    -0.494733047996E+03    0.30024E-02   -0.38789E-02  6816   0.159E+00    0.138E+00
DAV:   6    -0.494732731699E+03    0.31630E-03   -0.21380E-03  3128   0.872E-01    0.103E+00
DAV:   7    -0.494731619849E+03    0.11119E-02   -0.20503E-03  3208   0.672E-01    0.758E-01
DAV:   8    -0.494731422704E+03    0.19714E-03   -0.17479E-03  2984   0.428E-01    0.564E-01
DAV:   9    -0.494731258587E+03    0.16412E-03   -0.14831E-03  2872   0.468E-01    0.425E-01
DAV:  10    -0.494731190628E+03    0.67959E-04   -0.93613E-04  2784   0.440E-01    0.321E-01
DAV:  11    -0.494731203399E+03   -0.12771E-04   -0.10771E-03  2704   0.380E-01    0.246E-01
DAV:  12    -0.494731239913E+03   -0.36514E-04   -0.81842E-04  2688   0.442E-01    0.189E-01
DAV:  13    -0.494731297137E+03   -0.57224E-04   -0.79279E-04  2688   0.328E-01    0.151E-01
DAV:  14    -0.494731358969E+03   -0.61832E-04   -0.66912E-04  2688   0.391E-01
   1 F= -.49473136E+03 E0= -.49473136E+03  d E =-.343950E-24  mag=    -2.0000
```

```
* Integrated atomic properties
# Integrable properties 1 to 4
# Id   cp   ncp   Name  Z   mult     Volume            Pop             Lap          electrons
  1    1    1      O    8   --   9.35581507E+01  9.22254576E+00  5.71759875E-01  7.14904622E+00
  2    2    2      O    8   --   7.70928970E+01  9.30181605E+00 -2.04323055E+00  7.10524463E+00
  3    3    3      O    8   --   9.00051953E+01  9.19762909E+00  8.38011620E-01  7.19162345E+00
  4    4    4      O    8   --   8.83477297E+01  9.14273973E+00 -1.75905667E-01  7.18422012E+00
  5    5    5      O    8   --   8.58223616E+01  9.13949630E+00  2.96328724E-01  7.06929258E+00
  6    6    6      O    8   --   7.78506575E+01  9.08107412E+00 -1.49090817E+00  7.10221528E+00
  7    7    7      O    8   --   8.08153611E+01  9.07217056E+00  6.96359279E-01  7.11733883E+00
  8    8    8      O    8   --   9.78503289E+01  8.95481990E+00  9.88286969E-01  6.96428662E+00
  9    9    9      O    8   --   8.98810146E+01  9.15718963E+00  1.32800381E-01  7.17557705E+00
  10   10   10     O    8   --   8.77812822E+01  9.17430214E+00  7.93127244E-02  7.17291714E+00
  11   11   11     O    8   --   8.67081182E+01  9.03066000E+00 -3.43344676E-01  7.03709388E+00
  12   12   12     O    8   --   9.80256136E+01  8.97307381E+00 -7.61561305E-01  6.97269923E+00
  13   13   13     O    8   --   8.53895083E+01  9.13022202E+00 -2.39776857E+00  7.18179898E+00
  14   14   14     O    8   --   8.51579926E+01  9.15868204E+00 -7.98264099E-01  7.18779230E+00
  15   15   15     O    8   --   9.37906113E+01  9.21116825E+00 -1.09496436E+00  7.14141967E+00
  16   16   16     O    8   --   8.10087206E+01  9.06881817E+00 -2.52671471E-01  7.10395474E+00
  17   17   17     O    8   --   9.87283847E+01  9.05044457E+00  6.27465032E+00  7.07989684E+00
  18   18   18     O    8   --   7.96910766E+01  9.10938049E+00  8.02691520E-01  7.07318604E+00
  19   19   19     O    8   --   8.75111600E+01  9.27876860E+00  1.46301478E-01  7.17692298E+00
  20   20   20     O    8   --   8.97962816E+01  9.18197614E+00  2.30518162E-01  7.18140594E+00
  21   21   21     O    8   --   8.60887184E+01  9.03630939E+00 -4.47579752E-01  7.05655778E+00
  22   22   22     O    8   --   7.71599249E+01  9.16728509E+00 -1.97470843E+00  7.10827257E+00
  23   23   23     O    8   --   8.06199581E+01  9.09706809E+00 -4.27029692E-02  7.13394329E+00
  24   24   24     O    8   --   9.19896597E+01  9.21511760E+00 -4.99812301E-01  7.09194937E+00
  25   25   25     O    8   --   8.97006834E+01  9.15887661E+00  1.43744443E-01  7.16770342E+00
  26   26   26     O    8   --   8.82600243E+01  9.15677115E+00 -4.72746582E-02  7.16791675E+00
  27   27   27     O    8   --   9.05370294E+01  8.98595249E+00 -1.52623068E+00  7.00188907E+00
  28   28   28     O    8   --   9.63404789E+01  8.93102012E+00 -1.75128618E-01  6.97506636E+00
  29   29   29     O    8   --   8.55908823E+01  9.15150107E+00 -8.82177506E-01  7.18252900E+00
  30   30   30     O    8   --   8.54379492E+01  9.14470742E+00 -1.13141038E+00  7.17728752E+00
  31   31   31     O    8   --   9.36249929E+01  9.24948397E+00  2.31437267E+00  7.14882366E+00
  32   32   32     O    8   --   8.16276098E+01  9.08775890E+00  4.62370177E-01  7.11474802E+00
  33   33   33     V    23  --   4.91405099E+01  2.08673409E+01  1.44275816E+00  1.06921075E+01
  34   34   34     V    23  --   4.91041956E+01  2.02232538E+01 -7.22535346E-02  1.07027470E+01
  35   35   35     V    23  --   4.75536863E+01  1.98918597E+01  1.16293498E-01  1.06927660E+01
  36   36   36     V    23  --   4.75926951E+01  2.04746283E+01 -9.71395856E-01  1.06936279E+01
  37   37   37     V    23  --   4.90384223E+01  2.09032724E+01 -1.42905711E+00  1.06999211E+01
  38   38   38     V    23  --   4.87104526E+01  2.31362449E+01 -5.48425444E+00  1.06985098E+01
  39   39   39     V    23  --   4.76274483E+01  2.00919804E+01 -3.12142532E-01  1.06930811E+01
  40   40   40     V    23  --   4.77308406E+01  1.96981428E+01 -8.59342068E-02  1.06921044E+01
  41   41   41     Cu   29  --   6.25358756E+01  2.62137327E+01  6.19106680E-01  1.76498068E+01
  42   42   42     Cu   29  --   7.45178558E+01  3.25631117E+01  4.78949856E-01  1.77204298E+01
  43   43   43     Cu   29  --   6.32404088E+01  2.66966572E+01  1.06167869E+00  1.76468624E+01
  44   44   44     Cu   29  --   6.28424156E+01  2.67616203E+01  1.20727003E+00  1.76447338E+01
  45   45   45     Cu   29  --   7.23459945E+01  2.79378401E+01 -4.13013967E-01  1.77303166E+01
  46   46   46     Cu   29  --   6.71610128E+01  2.67523076E+01  8.67972846E-01  1.76742333E+01
  47   47   47     Y    39  --   7.99678360E+01  3.50402109E+01  3.88581915E-01  8.67078532E+00
  48   48   48     Y    39  --   8.01320966E+01  3.85332961E+01  2.65529385E+00  8.66945851E+00
  49   49   49     Y    39  --   8.03425169E+01  3.61414624E+01  1.28850839E+00  8.66321398E+00
  50   50   50     Y    39  --   7.94305511E+01  3.50517595E+01  7.49773541E-01  8.67067951E+00
------------------------------------------------------------------------------------------------
  Sum                            3.91080517E+03  7.68997551E+02 -9.45687972E-12  4.54000004E+02
```

The error bar is the root of the sum of the squares of the two changes in each element's mean. It covers the settings and the choice between these two functionals, and not the choice of how to divide space.

| Element | First run (e) | Lighter settings (e) | HSE06 (e) | ± |
| --- | --- | --- | --- | --- |
| Y | +2.307 | +2.306 | +2.331 | 0.026 |
| V | +2.255 | +2.237 | +2.304 | 0.070 |
| Cu | +1.316 | +1.314 | +1.322 | 0.009 |
| O | -1.099 | -1.094 | -1.115 | 0.022 |

Hirshfeld's rule divides space otherwise. It shares the density at each point among the atoms in proportion to their free, neutral densities, and usually gives smaller charges. Here it was applied to the smooth valence density of the first run.

```
* Integrated atomic properties
# Integrable properties 1 to 4
# Id   cp   ncp   Name  Z   mult     Volume            Pop             Lap          electrons
  1    1    1      O    8   --   5.72073428E+01  8.33147188E+00 -2.10577119E+00  6.32861246E+00
  2    2    2      O    8   --   5.13609922E+01  8.35851679E+00 -1.85934059E+00  6.32538723E+00
  3    3    3      O    8   --   5.46182065E+01  8.29098283E+00 -2.40134531E+00  6.31472605E+00
  4    4    4      O    8   --   5.40757285E+01  8.33433278E+00 -2.39155173E+00  6.31095880E+00
  5    5    5      O    8   --   5.51865015E+01  8.29392478E+00 -1.83638144E+00  6.31705627E+00
  6    6    6      O    8   --   5.16728626E+01  8.30935563E+00 -1.86484854E+00  6.32353162E+00
  7    7    7      O    8   --   5.22577636E+01  8.32351993E+00 -2.09889676E+00  6.31199666E+00
  8    8    8      O    8   --   6.34816428E+01  8.29396574E+00 -1.60924957E+00  6.31069130E+00
  9    9    9      O    8   --   5.47430396E+01  8.29699198E+00 -2.37192654E+00  6.30926325E+00
  10   10   10     O    8   --   5.39762373E+01  8.28564412E+00 -2.37725397E+00  6.30598710E+00
  11   11   11     O    8   --   5.62347545E+01  8.28827140E+00 -1.80128794E+00  6.30894580E+00
  12   12   12     O    8   --   6.34136681E+01  8.31531842E+00 -1.60095242E+00  6.31458605E+00
  13   13   13     O    8   --   5.29085343E+01  8.28668456E+00 -2.40692338E+00  6.30867008E+00
  14   14   14     O    8   --   5.27790010E+01  8.36594014E+00 -2.41693853E+00  6.31135608E+00
  15   15   15     O    8   --   5.72797686E+01  8.30740226E+00 -2.08515438E+00  6.32666363E+00
  16   16   16     O    8   --   5.26083510E+01  8.30675216E+00 -2.08887499E+00  6.30899485E+00
  17   17   17     O    8   --   6.07789124E+01  8.35558090E+00 -2.04079556E+00  6.31474063E+00
  18   18   18     O    8   --   5.35579661E+01  8.29497507E+00 -1.81407471E+00  6.31844487E+00
  19   19   19     O    8   --   5.37492341E+01  8.30154175E+00 -2.39411246E+00  6.30633183E+00
  20   20   20     O    8   --   5.47283085E+01  8.33485600E+00 -2.37748409E+00  6.31435577E+00
  21   21   21     O    8   --   5.56692103E+01  8.29092532E+00 -1.82169600E+00  6.31503295E+00
  22   22   22     O    8   --   5.13195361E+01  8.31361670E+00 -1.86013054E+00  6.32648823E+00
  23   23   23     O    8   --   5.18001245E+01  8.31623361E+00 -2.11067537E+00  6.31327073E+00
  24   24   24     O    8   --   5.80418746E+01  8.33155780E+00 -1.81033420E+00  6.34299470E+00
  25   25   25     O    8   --   5.48665073E+01  8.30812938E+00 -2.36232251E+00  6.30699406E+00
  26   26   26     O    8   --   5.42315021E+01  8.29464004E+00 -2.36460084E+00  6.30502707E+00
  27   27   27     O    8   --   5.87570187E+01  8.35272192E+00 -1.73313360E+00  6.30198218E+00
  28   28   28     O    8   --   6.19828911E+01  8.28366144E+00 -1.58586818E+00  6.31242807E+00
  29   29   29     O    8   --   5.29272689E+01  8.33520117E+00 -2.40893274E+00  6.30888853E+00
  30   30   30     O    8   --   5.30513862E+01  8.31287515E+00 -2.39267685E+00  6.31034187E+00
  31   31   31     O    8   --   5.72149550E+01  8.31220329E+00 -2.10090681E+00  6.32879877E+00
  32   32   32     O    8   --   5.26487869E+01  8.35061728E+00 -2.10399282E+00  6.31060180E+00
  33   33   33     V    23  --   1.25132023E+02  2.29803415E+01  4.37082403E+00  1.24574700E+01
  34   34   34     V    23  --   1.23115408E+02  2.19818201E+01  4.40641213E+00  1.24679337E+01
  35   35   35     V    23  --   1.12039482E+02  2.18181434E+01  4.29989371E+00  1.24547657E+01
  36   36   36     V    23  --   1.12411670E+02  2.21614731E+01  4.28420193E+00  1.24541439E+01
  37   37   37     V    23  --   1.23435796E+02  2.23890408E+01  4.40420781E+00  1.24669277E+01
  38   38   38     V    23  --   1.21742151E+02  2.22220099E+01  4.43555534E+00  1.24739076E+01
  39   39   39     V    23  --   1.12550634E+02  2.20658706E+01  4.29011694E+00  1.24537504E+01
  40   40   40     V    23  --   1.14736883E+02  2.19939421E+01  4.27269549E+00  1.24483319E+01
  41   41   41     Cu   29  --   9.33676550E+01  2.77955902E+01  1.59652121E+00  1.84072484E+01
  42   42   42     Cu   29  --   1.02127114E+02  3.02286807E+01  1.34471385E+00  1.84281588E+01
  43   43   43     Cu   29  --   9.55742751E+01  2.75196342E+01  1.60266658E+00  1.84021944E+01
  44   44   44     Cu   29  --   9.49661782E+01  2.78047356E+01  1.60188836E+00  1.84015142E+01
  45   45   45     Cu   29  --   9.94971865E+01  2.73927207E+01  1.38506553E+00  1.84396286E+01
  46   46   46     Cu   29  --   9.99727571E+01  2.75120613E+01  1.55135691E+00  1.84112870E+01
  47   47   47     Y    39  --   1.52291582E+02  3.75852273E+01  5.68381090E+00  1.04428828E+01
  48   48   48     Y    39  --   1.52560269E+02  3.77064661E+01  5.67882654E+00  1.04393479E+01
  49   49   49     Y    39  --   1.53864563E+02  3.72407258E+01  5.67895021E+00  1.04303906E+01
  50   50   50     Y    39  --   1.52289666E+02  3.72978176E+01  5.71072708E+00  1.04459701E+01
------------------------------------------------------------------------------------------------
  Sum                            3.91080517E+03  7.61774713E+02  1.99501748E-10  4.54000003E+02
```

critic2 took 22.8 s, reading the grids included, with 16 threads (AMD EPYC).

| Element | Valence | Mean N | Hirshfeld charge (e) | Bader charge (e) |
| --- | --- | --- | --- | --- |
| Y | 11 | 10.440 | +0.560 | +2.307 |
| V | 13 | 12.460 | +0.540 | +2.255 |
| Cu | 19 | 18.415 | +0.585 | +1.316 |
| O | 6 | 6.315 | -0.315 | -1.099 |

The nominal charges are oxidation states that were assumed with the composition, and not calculated, so they need not be this structure's. Against them the mean Bader charges are Y +2.31 for +3 (77%), V +2.25 for +5 (45%), Cu +1.32 for +2 (66%) and O -1.10 for -2 (55%).

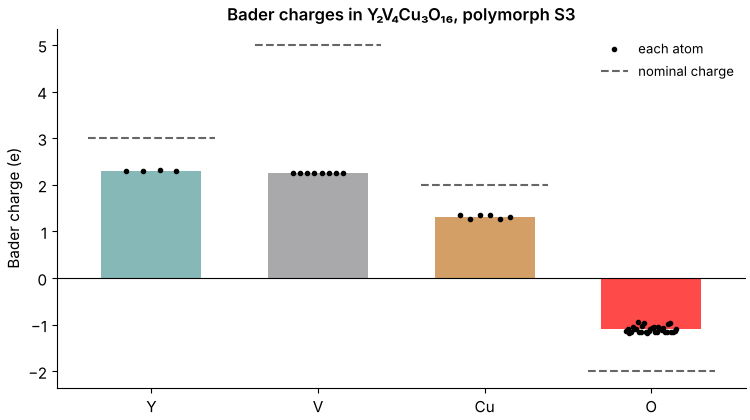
The Bader charge of each atom (dots) and each element's mean (bars), with the assumed nominal charges (dashed).

Neighbours are pairs with no third atom in the sphere that they span, and within 1.2 times either atom's nearest distance, with each distance scaled by the two covalent radii. A contact with under a fifth of the density of the densest one between the same elements is left out, as is one whose line dips twice. Along each pair's straight line the density of all electrons was interpolated, and its least value found. That lies close to the bond critical point of an unbent bond. It is low where closed shells touch, and higher where electrons are shared. Its place divides the distance into two radii.

| Pair | Distance (Å) | In the cell | Least density (e/Å³) | First radius (Å) | Second radius (Å) |
| --- | --- | --- | --- | --- | --- |
| V2–O8 | 1.656 | 1 | 1.589 | 0.84 | 0.81 |
| V1–O28 | 1.659 | 1 | 1.540 | 0.85 | 0.81 |
| V5–O12 | 1.661 | 1 | 1.562 | 0.85 | 0.81 |
| V8–O27 | 1.681 | 1 | 1.479 | 0.86 | 0.82 |
| V6–O17 | 1.691 | 1 | 1.438 | 0.86 | 0.83 |
| V4–O11 | 1.700 | 1 | 1.413 | 0.87 | 0.83 |
| V3–O16 | 1.710 | 1 | 1.362 | 0.87 | 0.84 |
| V7–O21 | 1.714 | 1 | 1.363 | 0.87 | 0.84 |
| V7–O32 | 1.719 | 1 | 1.328 | 0.88 | 0.84 |
| V4–O7 | 1.721 | 1 | 1.320 | 0.88 | 0.84 |
| V3–O5 | 1.723 | 1 | 1.331 | 0.88 | 0.84 |
| V7–O26 | 1.723 | 1 | 1.314 | 0.88 | 0.84 |
| V8–O30 | 1.723 | 1 | 1.311 | 0.88 | 0.84 |
| V3–O10 | 1.724 | 1 | 1.307 | 0.88 | 0.84 |
| V3–O13 | 1.724 | 1 | 1.309 | 0.88 | 0.84 |
| V7–O29 | 1.724 | 1 | 1.308 | 0.88 | 0.84 |
| V4–O14 | 1.728 | 1 | 1.293 | 0.88 | 0.85 |
| V8–O20 | 1.728 | 1 | 1.290 | 0.88 | 0.85 |
| V4–O4 | 1.730 | 1 | 1.287 | 0.88 | 0.85 |
| V5–O25 | 1.731 | 1 | 1.286 | 0.88 | 0.85 |
| V6–O19 | 1.731 | 1 | 1.284 | 0.88 | 0.85 |
| V1–O9 | 1.734 | 1 | 1.272 | 0.88 | 0.85 |
| V8–O23 | 1.740 | 1 | 1.253 | 0.89 | 0.85 |
| V2–O3 | 1.744 | 1 | 1.237 | 0.89 | 0.85 |
| V1–O15 | 1.745 | 1 | 1.227 | 0.89 | 0.86 |
| V6–O24 | 1.747 | 1 | 1.240 | 0.89 | 0.86 |
| V6–O18 | 1.748 | 1 | 1.213 | 0.89 | 0.86 |
| V2–O1 | 1.750 | 1 | 1.210 | 0.89 | 0.86 |
| V5–O31 | 1.750 | 1 | 1.210 | 0.89 | 0.86 |
| V1–O6 | 1.760 | 1 | 1.181 | 0.90 | 0.86 |
| V2–O2 | 1.762 | 1 | 1.173 | 0.90 | 0.86 |
| V5–O22 | 1.765 | 1 | 1.163 | 0.90 | 0.86 |
| Cu6–O28 | 1.847 | 1 | 0.745 | 0.91 | 0.94 |
| Cu6–O23 | 1.876 | 1 | 0.715 | 0.90 | 0.98 |
| Cu2–O22 | 1.880 | 1 | 0.714 | 0.92 | 0.96 |
| Cu2–O2 | 1.881 | 1 | 0.711 | 0.92 | 0.96 |
| Cu5–O18 | 1.894 | 1 | 0.698 | 0.93 | 0.97 |
| Cu5–O27 | 1.896 | 1 | 0.677 | 0.93 | 0.97 |
| Cu5–O6 | 1.902 | 1 | 0.672 | 0.93 | 0.97 |
| Cu2–O21 | 1.918 | 1 | 0.641 | 0.94 | 0.98 |
| Cu2–O11 | 1.920 | 1 | 0.637 | 0.94 | 0.98 |
| Cu5–O5 | 1.923 | 1 | 0.631 | 0.94 | 0.98 |
| Cu3–O12 | 1.924 | 1 | 0.635 | 0.94 | 0.98 |
| Cu1–O6 | 1.941 | 1 | 0.592 | 0.93 | 1.01 |
| Cu4–O22 | 1.945 | 1 | 0.588 | 0.93 | 1.01 |
| Cu3–O2 | 1.954 | 1 | 0.575 | 0.94 | 1.02 |
| Cu1–O15 | 1.960 | 1 | 0.567 | 0.94 | 1.02 |
| Cu4–O31 | 1.960 | 1 | 0.570 | 0.94 | 1.02 |
| Cu4–O8 | 1.967 | 1 | 0.573 | 0.96 | 1.00 |
| Cu3–O1 | 1.969 | 1 | 0.560 | 0.95 | 1.02 |
| Cu3–O7 | 1.970 | 1 | 0.569 | 0.97 | 1.00 |
| Cu4–O32 | 1.995 | 1 | 0.537 | 0.98 | 1.02 |
| Cu6–O24 | 2.013 | 1 | 0.516 | 0.99 | 1.03 |
| Cu1–O24 | 2.026 | 1 | 0.507 | 0.99 | 1.03 |
| Cu1–O16 | 2.028 | 1 | 0.496 | 0.99 | 1.03 |
| Cu6–O18 | 2.079 | 1 | 0.433 | 1.00 | 1.08 |
| Cu1–O5 | 2.116 | 1 | 0.409 | 1.04 | 1.08 |
| Cu4–O21 | 2.213 | 1 | 0.328 | 1.08 | 1.13 |
| Y1–O7 | 2.289 | 1 | 0.391 | 1.19 | 1.10 |
| Y2–O16 | 2.289 | 1 | 0.390 | 1.19 | 1.10 |
| Y4–O32 | 2.293 | 1 | 0.386 | 1.19 | 1.10 |
| Y1–O14 | 2.302 | 1 | 0.380 | 1.20 | 1.10 |
| Y2–O13 | 2.307 | 1 | 0.374 | 1.20 | 1.11 |
| Y4–O29 | 2.313 | 1 | 0.368 | 1.20 | 1.11 |
| Y4–O30 | 2.318 | 1 | 0.366 | 1.21 | 1.11 |
| Y3–O30 | 2.319 | 1 | 0.365 | 1.21 | 1.11 |
| Y2–O14 | 2.330 | 1 | 0.357 | 1.21 | 1.12 |
| Y3–O23 | 2.330 | 1 | 0.352 | 1.21 | 1.12 |
| Y3–O29 | 2.332 | 1 | 0.354 | 1.21 | 1.12 |
| Y4–O20 | 2.336 | 1 | 0.352 | 1.21 | 1.12 |
| Y1–O3 | 2.337 | 1 | 0.353 | 1.22 | 1.12 |
| Y3–O19 | 2.343 | 1 | 0.345 | 1.22 | 1.12 |
| Y1–O13 | 2.350 | 1 | 0.339 | 1.22 | 1.13 |
| Y2–O9 | 2.354 | 1 | 0.338 | 1.22 | 1.13 |
| Y4–O25 | 2.354 | 1 | 0.337 | 1.22 | 1.13 |
| Y3–O17 | 2.362 | 1 | 0.329 | 1.23 | 1.13 |
| Y2–O4 | 2.366 | 1 | 0.329 | 1.23 | 1.14 |
| Y3–O20 | 2.366 | 1 | 0.323 | 1.23 | 1.14 |
| Y4–O31 | 2.366 | 1 | 0.332 | 1.23 | 1.14 |
| Y1–O1 | 2.368 | 1 | 0.331 | 1.23 | 1.14 |
| Y3–O26 | 2.378 | 1 | 0.318 | 1.24 | 1.14 |
| Y1–O10 | 2.380 | 1 | 0.316 | 1.24 | 1.14 |
| Y4–O19 | 2.382 | 1 | 0.312 | 1.24 | 1.14 |
| Y2–O3 | 2.393 | 1 | 0.308 | 1.24 | 1.15 |
| Y2–O15 | 2.395 | 1 | 0.310 | 1.25 | 1.15 |
| Y1–O9 | 2.404 | 1 | 0.298 | 1.25 | 1.15 |
| Y1–O4 | 2.413 | 1 | 0.288 | 1.25 | 1.16 |
| Y2–O10 | 2.429 | 1 | 0.277 | 1.26 | 1.17 |
| Y4–O26 | 2.430 | 1 | 0.276 | 1.26 | 1.17 |
| Y3–O25 | 2.447 | 1 | 0.269 | 1.25 | 1.20 |

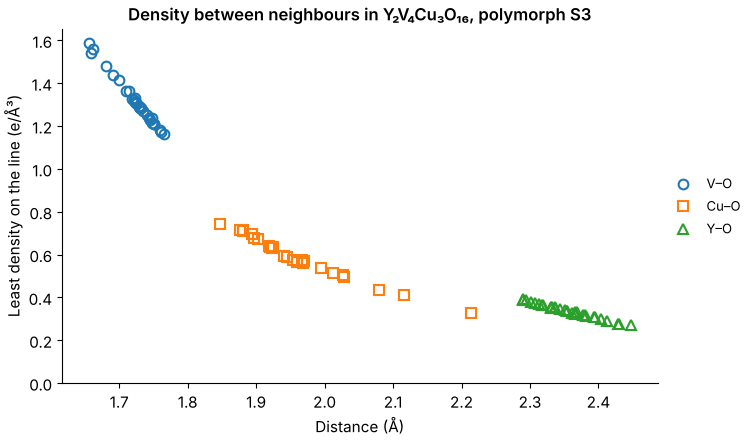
The least electron density on the straight line between each pair of neighbours, against their distance.

This is the density in e/Å³ along the densest contact of each pair of elements, against the share of the way from the first atom to the second.

| Share | V–O, 1.66 Å | Cu–O, 1.85 Å | Y–O, 2.29 Å |
| --- | --- | --- | --- |
| 0.15 | 23.2 | 37.7 | 24.1 |
| 0.20 | 12.9 | 20.7 | 6.83 |
| 0.25 | 9.68 | 9.51 | 3.92 |
| 0.30 | 6.48 | 4.23 | 2.49 |
| 0.35 | 4.07 | 2 | 1.47 |
| 0.40 | 2.61 | 1.11 | 0.849 |
| 0.45 | 1.87 | 0.795 | 0.524 |
| 0.50 | 1.6 | 0.751 | 0.4 |
| 0.55 | 1.66 | 0.884 | 0.413 |
| 0.60 | 1.98 | 1.19 | 0.544 |
| 0.65 | 2.55 | 1.69 | 0.827 |
| 0.70 | 3.41 | 2.46 | 1.35 |
| 0.75 | 4.57 | 3.59 | 2.25 |
| 0.80 | 5.97 | 5.08 | 3.71 |
| 0.85 | 8.13 | 6.97 | 5.76 |

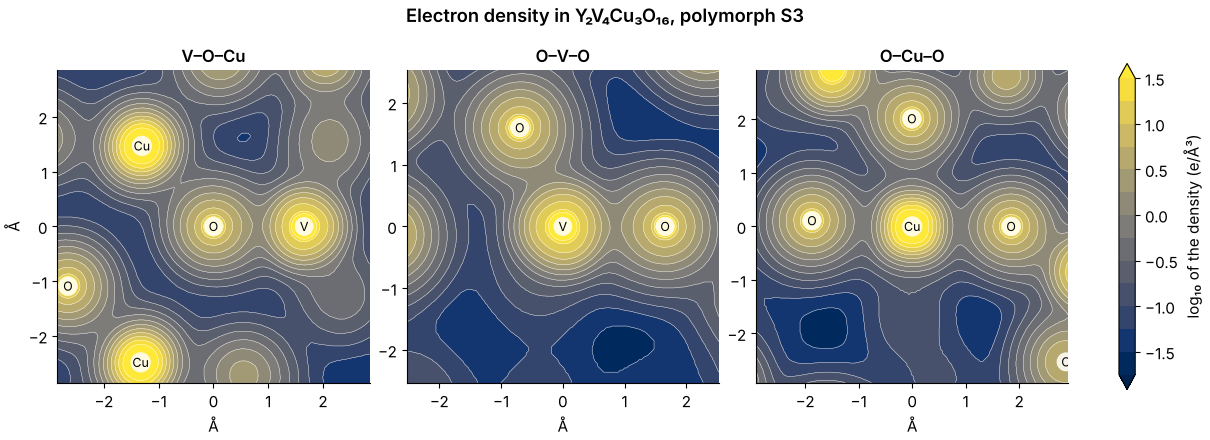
The density of all electrons in planes through V–O–Cu, O–V–O and O–Cu–O, with contours a quarter of a decade apart. Atoms within 0.35 Å of a plane are labelled.

The electron localisation function, ELF, is near 1 where electrons pair, 0.5 in a uniform gas, and near 0 between closed shells. It was found from the smooth valence orbitals, as the mean of the two spins', on a grid of 32×40×120 points, so it is only qualitative near a nucleus, and means nothing inside the cores. These are its values along the same lines.

| Share | V–O | Cu–O | Y–O |
| --- | --- | --- | --- |
| 0.25 | 0.72 | 0.45 | 0.72 |
| 0.30 | 0.70 | 0.31 | 0.70 |
| 0.35 | 0.60 | 0.18 | 0.62 |
| 0.40 | 0.45 | 0.11 | 0.45 |
| 0.45 | 0.32 | 0.10 | 0.23 |
| 0.50 | 0.33 | 0.20 | 0.14 |
| 0.55 | 0.47 | 0.46 | 0.21 |
| 0.60 | 0.66 | 0.72 | 0.47 |
| 0.65 | 0.77 | 0.84 | 0.74 |
| 0.70 | 0.79 | 0.85 | 0.85 |
| 0.75 | 0.75 | 0.82 | 0.86 |

| Pair | Mean ELF where the density is least |
| --- | --- |
| V–O | 0.32 |
| Cu–O | 0.15 |
| Y–O | 0.12 |

Its maxima above 0.6 that lie over 0.45 Å from every nucleus mark bonding pairs, lone pairs, or the closed outer shell of an anion or a cation. One this close to a heavy atom can lie inside its core. In a void with almost no density the function is unreliable. Those over 0.5 Å beyond the nearest atom's covalent radius aren't listed. This is the highest beside each site.

| Nearest site | ELF | Fractional position | Distance (Å) | Next nearest | Its distance (Å) |
| --- | --- | --- | --- | --- | --- |
| O27 | 0.87 | 0.656 0.575 0.067 | 0.57 | Cu5 | 2.08 |
| O23 | 0.87 | 0.969 0.900 0.167 | 0.58 | Y3 | 1.77 |
| O8 | 0.86 | 0.344 0.550 0.533 | 0.61 | V2 | 2.09 |
| O32 | 0.86 | 0.531 0.600 0.333 | 0.59 | Y4 | 1.75 |
| O7 | 0.86 | 0.469 0.400 0.667 | 0.59 | Y1 | 1.75 |
| O12 | 0.86 | 0.656 0.450 0.467 | 0.62 | V5 | 2.10 |
| O16 | 0.86 | 0.000 0.100 0.833 | 0.60 | Y2 | 1.69 |
| O11 | 0.86 | 0.156 0.050 0.575 | 0.59 | V4 | 2.05 |
| O21 | 0.86 | 0.844 0.950 0.425 | 0.58 | Cu4 | 2.02 |
| O2 | 0.86 | 0.719 0.000 0.592 | 0.61 | V2 | 1.78 |
| O15 | 0.86 | 0.781 0.900 0.867 | 0.64 | Y2 | 1.81 |
| O18 | 0.86 | 0.406 0.475 0.042 | 0.64 | V6 | 1.69 |
| O22 | 0.86 | 0.281 0.000 0.408 | 0.60 | V5 | 1.78 |
| O1 | 0.86 | 0.750 0.575 0.633 | 0.57 | Y1 | 1.81 |
| O31 | 0.86 | 0.250 0.425 0.367 | 0.56 | Y4 | 1.81 |
| O6 | 0.86 | 0.781 0.500 0.908 | 0.60 | V1 | 1.74 |
| O28 | 0.86 | 0.188 0.950 0.950 | 0.60 | V1 | 1.87 |
| O25 | 0.86 | 0.719 0.275 0.325 | 0.62 | Y4 | 1.81 |
| O5 | 0.86 | 0.344 0.450 0.925 | 0.63 | Cu1 | 1.98 |
| O3 | 0.86 | 0.281 0.725 0.675 | 0.62 | Y1 | 1.81 |
| O30 | 0.86 | 0.094 0.325 0.200 | 0.60 | Y3 | 1.76 |
| O17 | 0.86 | 0.250 0.075 0.133 | 0.59 | Y3 | 1.79 |
| O26 | 0.86 | 0.062 0.700 0.283 | 0.57 | Y4 | 1.87 |
| O9 | 0.86 | 0.250 0.775 0.808 | 0.58 | Y2 | 1.78 |
| O10 | 0.86 | 0.594 0.200 0.783 | 0.61 | Y2 | 1.83 |
| O24 | 0.85 | 0.812 0.200 0.033 | 0.58 | V6 | 1.84 |
| O29 | 0.85 | 0.438 0.175 0.292 | 0.59 | Y4 | 1.74 |
| O14 | 0.85 | 0.562 0.825 0.708 | 0.58 | Y1 | 1.73 |
| O13 | 0.85 | 0.938 0.675 0.792 | 0.61 | Y2 | 1.70 |
| O4 | 0.85 | 0.906 0.300 0.708 | 0.62 | Y1 | 1.80 |
| O19 | 0.85 | 0.750 0.200 0.192 | 0.60 | Y3 | 1.77 |
| O20 | 0.85 | 0.406 0.800 0.200 | 0.58 | Y3 | 1.84 |
| V8 | 0.83 | 0.781 0.575 0.167 | 0.50 | O30 | 1.60 |
| V7 | 0.83 | 0.656 0.850 0.317 | 0.47 | O29 | 1.60 |
| V4 | 0.83 | 0.344 0.150 0.683 | 0.47 | O14 | 1.60 |
| V6 | 0.83 | 0.562 0.300 0.092 | 0.50 | O18 | 1.61 |
| V3 | 0.83 | 0.156 0.325 0.817 | 0.51 | O16 | 1.57 |
| V1 | 0.83 | 0.438 0.825 0.892 | 0.49 | O9 | 1.58 |
| V2 | 0.83 | 0.938 0.775 0.617 | 0.51 | O3 | 1.56 |
| V5 | 0.83 | 0.062 0.225 0.383 | 0.50 | O25 | 1.55 |
| Y2 | 0.74 | 0.031 0.925 0.767 | 0.64 | O9 | 1.97 |
| Y4 | 0.74 | 0.531 0.425 0.275 | 0.63 | O25 | 1.87 |
| Y3 | 0.74 | 0.000 0.100 0.242 | 0.64 | O25 | 1.85 |
| Y1 | 0.74 | 0.562 0.575 0.692 | 0.57 | O1 | 1.99 |

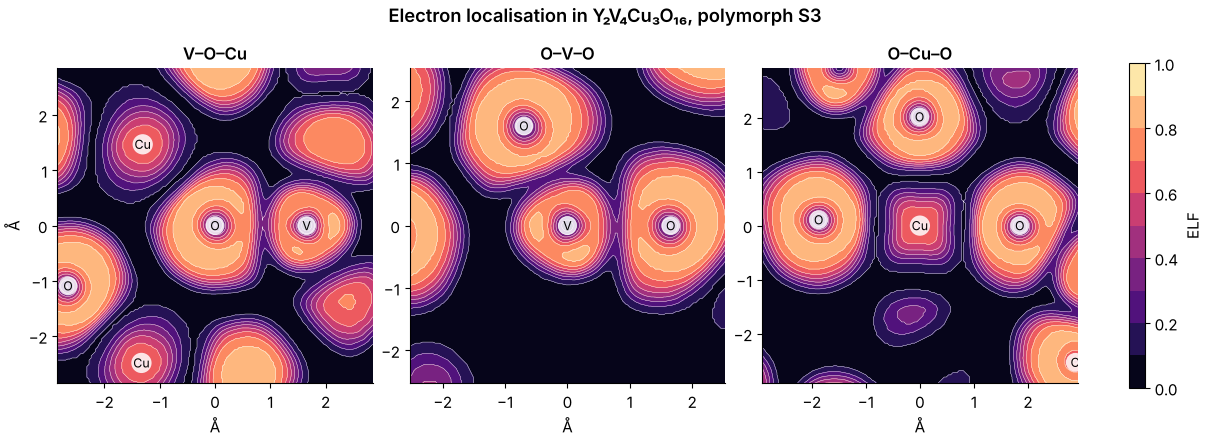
The electron localisation function of the valence electrons in planes through V–O–Cu, O–V–O and O–Cu–O. Atoms within 0.35 Å of a plane are labelled, and values inside their cores mean nothing. Any specks or ragged edges where the density is low are numerical noise.

VASP averages an electron's electrostatic energy in the smooth density over a small sphere round each nucleus. Between atoms of one element, a lower energy tends to bind the core electrons more tightly. It isn't a core level, which also feels exchange and correlation, and the true shape of the atom's own shells inside its sphere. So calculated core levels can split by more or less. These are VASP's values in eV, with the atoms in order of atomic number.

```
 average (electrostatic) potential at core
       1-119.5150       2-119.7072       3-119.2917       4-119.4791       5-119.7516
       6-119.8121       7-119.6219       8-119.5654       9-119.4081      10-119.5554
      11-119.6254      12-119.5215      13-119.5478      14-119.4780      15-119.6351
      16-119.6626      17-119.3176      18-119.5873      19-119.2871      20-119.2594
      21-119.5404      22-119.6680      23-119.5920      24-119.4855      25-119.1989
      26-119.3774      27-119.4656      28-119.8033      29-119.3726      30-119.2899
      31-119.4471      32-119.4973      33-103.5677      34-103.4076      35-103.5978
      36-103.5094      37-103.3441      38-103.3707      39-103.4133      40-103.3323
      41 -98.4959      42 -98.3262      43 -98.4165      44 -98.3731      45 -98.4062
      46 -98.4632      47 -39.0135      48 -39.0585      49 -38.9253      50 -38.7944
```

| Site | Energy at the core (eV) | Below the element's mean (eV) | Madelung potential of the Bader charges (V) | Of the nominal charges (V) |
| --- | --- | --- | --- | --- |
| Y1 | -39.014 | +0.07 | -21.49 | -30.60 |
| Y2 | -39.059 | +0.11 | -21.43 | -30.45 |
| Y3 | -38.925 | -0.02 | -21.87 | -31.88 |
| Y4 | -38.794 | -0.15 | -21.93 | -32.04 |
| V1 | -103.568 | +0.12 | -26.21 | -53.70 |
| V2 | -103.408 | -0.04 | -26.21 | -54.20 |
| V3 | -103.598 | +0.15 | -25.83 | -52.25 |
| V4 | -103.509 | +0.07 | -25.98 | -52.75 |
| V5 | -103.344 | -0.10 | -26.41 | -54.87 |
| V6 | -103.371 | -0.07 | -26.33 | -54.31 |
| V7 | -103.413 | -0.03 | -26.20 | -53.66 |
| V8 | -103.332 | -0.11 | -26.31 | -53.79 |
| Cu1 | -98.496 | +0.08 | -16.82 | -27.14 |
| Cu2 | -98.326 | -0.09 | -16.21 | -27.30 |
| Cu3 | -98.416 | 0.00 | -17.12 | -28.58 |
| Cu4 | -98.373 | -0.04 | -17.19 | -28.83 |
| Cu5 | -98.406 | -0.01 | -15.73 | -26.40 |
| Cu6 | -98.463 | +0.05 | -16.60 | -28.15 |
| O1 | -119.515 | 0.00 | +14.18 | +25.74 |
| O2 | -119.707 | +0.20 | +13.70 | +26.17 |
| O3 | -119.292 | -0.22 | +15.01 | +26.91 |
| O4 | -119.479 | -0.03 | +15.41 | +27.93 |
| O5 | -119.752 | +0.24 | +13.38 | +27.17 |
| O6 | -119.812 | +0.30 | +13.77 | +26.88 |
| O7 | -119.622 | +0.11 | +14.34 | +26.76 |
| O8 | -119.565 | +0.05 | +11.26 | +23.42 |
| O9 | -119.408 | -0.10 | +14.99 | +27.24 |
| O10 | -119.555 | +0.04 | +15.37 | +28.15 |
| O11 | -119.625 | +0.11 | +12.73 | +26.22 |
| O12 | -119.522 | +0.01 | +11.30 | +23.22 |
| O13 | -119.548 | +0.04 | +15.63 | +28.41 |
| O14 | -119.478 | -0.03 | +15.62 | +28.13 |
| O15 | -119.635 | +0.12 | +14.31 | +26.45 |
| O16 | -119.663 | +0.15 | +14.26 | +27.12 |
| O17 | -119.318 | -0.19 | +13.10 | +25.33 |
| O18 | -119.587 | +0.08 | +12.97 | +25.64 |
| O19 | -119.287 | -0.22 | +14.78 | +26.29 |
| O20 | -119.259 | -0.25 | +14.92 | +26.44 |
| O21 | -119.540 | +0.03 | +12.84 | +25.77 |
| O22 | -119.668 | +0.16 | +13.67 | +25.82 |
| O23 | -119.592 | +0.08 | +14.50 | +26.61 |
| O24 | -119.486 | -0.03 | +12.88 | +24.35 |
| O25 | -119.199 | -0.31 | +14.42 | +25.74 |
| O26 | -119.377 | -0.13 | +14.84 | +26.56 |
| O27 | -119.466 | -0.05 | +12.05 | +25.93 |
| O28 | -119.803 | +0.29 | +11.84 | +24.78 |
| O29 | -119.373 | -0.14 | +15.27 | +26.96 |
| O30 | -119.290 | -0.22 | +15.14 | +26.68 |
| O31 | -119.447 | -0.06 | +14.06 | +25.11 |
| O32 | -119.497 | -0.01 | +14.07 | +25.85 |

The Madelung potentials are Ewald sums over point charges at the other nuclei. A higher one binds electrons more tightly, but it leaves out the atom's own charge and the shapes of its neighbours, so it need not follow small shifts. Their energy, E = ½ Σ qV, is -12.97 eV per atom with the Bader charges and -45.35 with the nominal ones.

## Thermal expansion and heat capacity of polymorph S3

The phonons here are calculated in the learned interatomic potential that was used for the structure search.

A harmonic crystal doesn't expand. A real one does because its frequencies change with strain, so that straining it can lower the phonons' free energy at the cost of some elastic energy. Two routes are taken. The first expands to first order about the static structure, which gives every direction. The second finds the least of the free energy over several volumes, which also gives the bulk modulus against temperature, but it keeps the static shape of the cell at each volume. Neither includes the change of frequency that the phonons' own amplitudes bring.

### Polymorph S3

The structure (P1, 50 atoms) was taken from DFT and relaxed again in the learned potential, since phonons need a structure at rest in the forces that are used. Its volume went from 11.590 to 11.639 Å³ per atom, a change of 0.4%, and the furthest that an atom moved within the cell was 0.169 Å. The conventional cell is then a = 5.122, b = 6.507 and c = 18.878 Å, with α = 86.2°, β = 87.5° and γ = 68.0°.

The force constants come from moving each of the 50 atoms of the primitive cell by ±0.02 Å along three axes, in a supercell of 3500 atoms whose shortest repeat is 36.5 Å. On a mesh of 12×10×2 wave vectors, which avoids Γ, the frequencies reach 29.13 THz and average 11.58 THz. The lowest is 0.45 THz, so none is imaginary.

The mesh's modes are spread as follows, per atom of the crystal. Each mode is divided among the elements by their shares of its kinetic energy.

| Frequency (THz) | All | O | V | Cu | Y |
| --- | --- | --- | --- | --- | --- |
| 0.00 to 0.97 | 0.0023 | 0.0007 | 0.0006 | 0.0006 | 0.0005 |
| 0.97 to 1.94 | 0.0283 | 0.0077 | 0.0058 | 0.0097 | 0.0051 |
| 1.94 to 2.91 | 0.1207 | 0.0256 | 0.0168 | 0.0648 | 0.0135 |
| 2.91 to 3.88 | 0.1813 | 0.0554 | 0.0285 | 0.0607 | 0.0367 |
| 3.88 to 4.85 | 0.2402 | 0.0824 | 0.0435 | 0.0627 | 0.0516 |
| 4.85 to 5.83 | 0.2217 | 0.0925 | 0.0450 | 0.0372 | 0.0469 |
| 5.83 to 6.80 | 0.2228 | 0.1155 | 0.0419 | 0.0277 | 0.0378 |
| 6.80 to 7.77 | 0.2003 | 0.1176 | 0.0363 | 0.0224 | 0.0241 |
| 7.77 to 8.74 | 0.1572 | 0.1033 | 0.0287 | 0.0166 | 0.0086 |
| 8.74 to 9.71 | 0.1718 | 0.1241 | 0.0253 | 0.0172 | 0.0052 |
| 9.71 to 10.68 | 0.1368 | 0.1029 | 0.0199 | 0.0110 | 0.0030 |
| 10.68 to 11.65 | 0.1378 | 0.1197 | 0.0109 | 0.0051 | 0.0021 |
| 11.65 to 12.62 | 0.1505 | 0.1368 | 0.0085 | 0.0036 | 0.0016 |
| 12.62 to 13.59 | 0.1590 | 0.1451 | 0.0090 | 0.0034 | 0.0014 |
| 13.59 to 14.56 | 0.0902 | 0.0807 | 0.0058 | 0.0030 | 0.0006 |
| 14.56 to 15.54 | 0.0538 | 0.0462 | 0.0026 | 0.0049 | 0.0001 |
| 15.54 to 16.51 | 0.0223 | 0.0200 | 0.0005 | 0.0018 | 0.0000 |
| 16.51 to 17.48 | 0.0595 | 0.0527 | 0.0010 | 0.0058 | 0.0001 |
| 17.48 to 18.45 | 0.0033 | 0.0029 | 0.0000 | 0.0004 | 0.0000 |
| 20.39 to 21.36 | 0.0508 | 0.0355 | 0.0152 | 0.0001 | 0.0000 |
| 21.36 to 22.33 | 0.0942 | 0.0641 | 0.0299 | 0.0001 | 0.0001 |
| 22.33 to 23.30 | 0.1232 | 0.0870 | 0.0357 | 0.0003 | 0.0002 |
| 23.30 to 24.27 | 0.0828 | 0.0649 | 0.0176 | 0.0003 | 0.0001 |
| 24.27 to 25.24 | 0.0893 | 0.0752 | 0.0137 | 0.0003 | 0.0002 |
| 25.24 to 26.22 | 0.0872 | 0.0757 | 0.0111 | 0.0002 | 0.0002 |
| 26.22 to 27.19 | 0.0460 | 0.0353 | 0.0106 | 0.0001 | 0.0001 |
| 27.19 to 28.16 | 0.0262 | 0.0196 | 0.0065 | 0.0000 | 0.0000 |
| 28.16 to 29.13 | 0.0403 | 0.0310 | 0.0092 | 0.0001 | 0.0000 |

#### Heat capacity and entropy

With x = hν/kT, a mode adds k·x²eˣ/(eˣ − 1)² to the heat capacity, k[x/(eˣ − 1) − ln(1 − e⁻ˣ)] to the entropy, and hν/2 + kT ln(1 − e⁻ˣ) to the free energy. These are averaged over the mesh, and given per atom. The mean square frequency is 190.08 THz², which corresponds to a Debye temperature of (h/k)·√(5⟨ν²⟩/3) = 854 K.

| T (K) | Free energy (meV) | Energy (meV) | Entropy (k) | Cv (k) | Cv (J/(g K)) |
| --- | --- | --- | --- | --- | --- |
| 0 | 71.87 | 71.87 | 0.0000 | 0.0000 | 0.0000 |
| 30 | 71.85 | 71.93 | 0.0313 | 0.0972 | 0.0244 |
| 40 | 71.80 | 72.06 | 0.0726 | 0.1990 | 0.0499 |
| 50 | 71.72 | 72.28 | 0.1297 | 0.3196 | 0.0802 |
| 75 | 71.24 | 73.31 | 0.3202 | 0.6417 | 0.1611 |
| 100 | 70.31 | 75.03 | 0.5468 | 0.9423 | 0.2365 |
| 125 | 68.88 | 77.34 | 0.7858 | 1.2024 | 0.3018 |
| 150 | 66.93 | 80.18 | 1.0251 | 1.4230 | 0.3571 |
| 200 | 61.51 | 87.10 | 1.4847 | 1.7706 | 0.4444 |
| 250 | 54.18 | 95.31 | 1.9089 | 2.0284 | 0.5091 |
| 300 | 45.11 | 104.49 | 2.2967 | 2.2224 | 0.5578 |
| 350 | 34.44 | 114.39 | 2.6508 | 2.3695 | 0.5947 |
| 400 | 22.31 | 124.85 | 2.9749 | 2.4820 | 0.6229 |
| 450 | 8.84 | 135.74 | 3.2725 | 2.5690 | 0.6448 |
| 500 | −5.85 | 146.97 | 3.5468 | 2.6370 | 0.6618 |
| 600 | −38.58 | 170.14 | 4.0368 | 2.7341 | 0.6862 |
| 700 | −75.25 | 193.99 | 4.4634 | 2.7979 | 0.7022 |
| 800 | −115.36 | 218.30 | 4.8400 | 2.8418 | 0.7132 |
| 900 | −158.55 | 242.93 | 5.1766 | 2.8730 | 0.7211 |
| 1000 | −204.49 | 267.79 | 5.4806 | 2.8959 | 0.7268 |

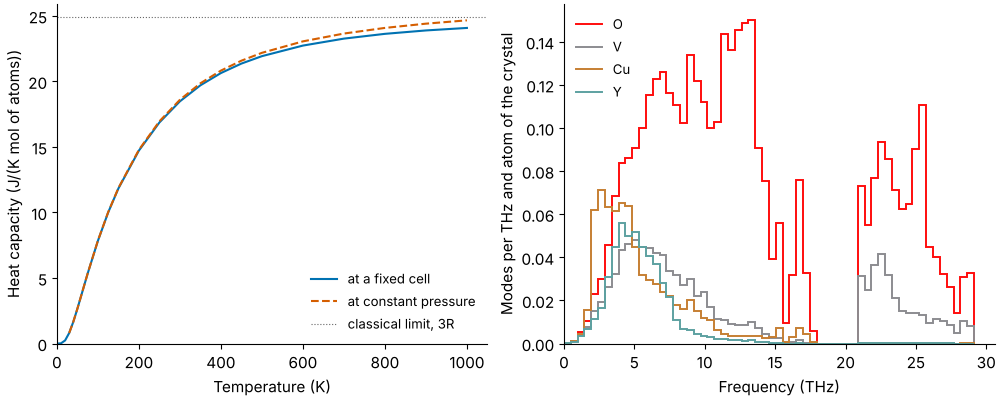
The lattice's heat capacity in S3 (left), and the density of the phonons from which it comes, divided among the elements by their shares of each mode's kinetic energy (right).

#### Stiffness

The cell was strained by ±0.6% in each of the six Voigt directions, with shears as engineering strains, and its atoms were relaxed each time. x, y and z are the Cartesian axes in which the conventional cell's unit vectors are a = (1.000, 0.000, 0.000), b = (0.375, 0.927, 0.000), c = (0.043, 0.053, 0.998). Stresses are in GPa, and positive in tension.

| Strain | xx | yy | zz | yz | xz | xy | Energy (meV/atom) | Largest shift (Å) |
| --- | --- | --- | --- | --- | --- | --- | --- | --- |
| +xx | 1.180 | 0.461 | 0.600 | 0.015 | 0.136 | 0.006 | 0.258 | 0.021 |
| −xx | −1.218 | −0.480 | −0.620 | −0.019 | −0.141 | −0.003 | 0.266 | 0.020 |
| +yy | 0.460 | 1.151 | 0.539 | 0.014 | −0.009 | 0.053 | 0.252 | 0.012 |
| −yy | −0.479 | −1.200 | −0.563 | −0.013 | 0.009 | −0.051 | 0.260 | 0.013 |
| +zz | 0.600 | 0.540 | 1.393 | 0.053 | −0.086 | 0.029 | 0.307 | 0.015 |
| −zz | −0.618 | −0.561 | −1.437 | −0.059 | 0.087 | −0.028 | 0.314 | 0.016 |
| +yz | 0.015 | 0.012 | 0.055 | 0.293 | 0.020 | −0.023 | 0.066 | 0.013 |
| −yz | −0.018 | −0.016 | −0.056 | −0.289 | −0.018 | 0.022 | 0.065 | 0.013 |
| +xz | 0.136 | −0.011 | −0.085 | 0.017 | 0.322 | −0.004 | 0.070 | 0.018 |
| −xz | −0.141 | 0.008 | 0.088 | −0.021 | −0.319 | 0.006 | 0.072 | 0.022 |
| +xy | 0.003 | 0.050 | 0.027 | −0.023 | −0.005 | 0.307 | 0.067 | 0.007 |
| −xy | −0.008 | −0.056 | −0.031 | 0.022 | 0.005 | −0.304 | 0.068 | 0.007 |

Each column of the stiffness is the difference between two such stresses over 0.012. So C₁₁ = (1.180 − (−1.218))/0.012 = 199.8 GPa. Making the matrix symmetric and giving it the relaxed structure's symmetry changes no entry by more than 0.1 GPa.

| C (GPa) | xx | yy | zz | yz | xz | xy |
| --- | --- | --- | --- | --- | --- | --- |
| xx | 199.8 | 78.4 | 101.6 | 2.8 | 23.1 | 0.8 |
| yy | 78.4 | 195.9 | 91.8 | 2.3 | −1.6 | 8.7 |
| zz | 101.6 | 91.8 | 235.8 | 9.3 | −14.4 | 4.8 |
| yz | 2.8 | 2.3 | 9.3 | 48.5 | 3.2 | −3.7 |
| xz | 23.1 | −1.6 | −14.4 | 3.2 | 53.4 | −0.8 |
| xy | 0.8 | 8.7 | 4.8 | −3.7 | −0.8 | 50.9 |

Its least eigenvalue is 40.3 GPa, so it resists every strain. Its inverse is the compliance S, and one over the sum of S's upper left nine entries is the static bulk modulus under even pressure, 127.3 GPa.

#### Grüneisen parameters

The force constants were calculated again in each of the twelve strained cells. A mode with eigenvector e and angular frequency ω then has γᵢ = −⟨e|∂D/∂εᵢ|e⟩/(2ω²) = −∂ln ω/∂εᵢ, where D is the dynamical matrix, and its volume parameter is the mean of γ along x, y and z. The optical modes at Γ are these. Modes within 0.005 THz share their mean. No separate long-range electric term is added to the phonons, so the splitting of longitudinal from transverse optical modes is missing at Γ and rough near it.

| Mode | THz | Mostly | γ xx | γ yy | γ zz | γ volume |
| --- | --- | --- | --- | --- | --- | --- |
| 4 | 1.37 | Cu 27% | 4.96 | 1.19 | 0.55 | 2.23 |
| 5 | 1.49 | O 34% | −1.16 | 0.13 | −1.65 | −0.89 |
| 6 | 1.89 | Cu 52% | 0.69 | 0.54 | 0.45 | 0.56 |
| 7 | 2.03 | Cu 66% | 0.05 | 0.43 | −0.34 | 0.05 |
| 8 | 2.43 | Cu 60% | 6.48 | 1.02 | 2.26 | 3.25 |
| 9 | 2.50 | Cu 55% | 0.30 | −0.03 | −1.35 | −0.36 |
| 10 | 2.79 | Cu 66% | 3.32 | 1.62 | 1.38 | 2.11 |
| 11 | 3.02 | Cu 60% | 1.42 | 0.65 | 1.26 | 1.11 |
| 12 | 3.22 | Cu 37% | −0.22 | 0.38 | −0.11 | 0.02 |
| 13 | 3.23 | Cu 41% | −0.31 | 0.45 | 0.12 | 0.08 |
| 14 | 3.35 | Cu 40% | 0.69 | 1.09 | 0.86 | 0.88 |
| 15 | 3.47 | O 34% | 0.55 | 0.94 | 1.10 | 0.86 |
| 16 | 3.59 | Cu 37% | 0.20 | 0.66 | 1.13 | 0.66 |
| 17 | 3.64 | O 40% | 0.37 | 0.62 | 0.39 | 0.46 |
| 18 | 3.75 | O 37% | 0.86 | 0.24 | 1.18 | 0.76 |
| 19 | 3.97 | Cu 43% | 0.94 | 0.14 | 0.53 | 0.54 |
| 20 | 4.04 | O 37% | 0.30 | 0.36 | 0.01 | 0.22 |
| 21 | 4.15 | O 40% | −0.18 | 0.09 | 0.37 | 0.10 |
| 22 | 4.29 | O 46% | 0.21 | 0.67 | −0.50 | 0.13 |
| 23 | 4.43 | O 37% | 0.40 | 0.40 | −0.16 | 0.21 |
| 24 | 4.49 | Cu 47% | 0.84 | 0.16 | 0.65 | 0.55 |
| 25 | 4.53 | O 42% | 0.54 | 0.43 | 1.08 | 0.68 |
| 26 | 4.60 | Y 35% | 0.82 | 0.40 | 0.82 | 0.68 |
| 27 | 4.64 | O 40% | 0.60 | 0.20 | 0.33 | 0.38 |
| 28 | 4.66 | Cu 39% | 0.47 | 0.52 | 0.23 | 0.41 |
| 29 | 4.85 | O 35% | 0.62 | 1.21 | 0.53 | 0.79 |
| 30 | 4.91 | O 34% | 0.44 | 0.89 | 0.46 | 0.59 |
| 31 | 5.06 | O 39% | 0.50 | 0.73 | 0.82 | 0.68 |
| 32 | 5.07 | O 37% | 0.96 | 0.80 | 0.57 | 0.78 |
| 33 | 5.15 | O 32% | 0.88 | 0.96 | 0.58 | 0.81 |
| 34 | 5.27 | O 41% | 0.60 | 1.20 | 0.67 | 0.82 |
| 35 | 5.29 | O 47% | 0.29 | 1.32 | 0.90 | 0.84 |
| 36 | 5.37 | Y 50% | 0.81 | 0.94 | 1.39 | 1.05 |
| 37 | 5.41 | O 42% | 0.87 | 1.53 | 1.40 | 1.26 |
| 38 | 5.52 | O 35% | 2.50 | 1.92 | 1.78 | 2.07 |
| 39 | 5.58 | O 45% | 1.96 | 1.61 | 1.70 | 1.76 |
| 40 | 5.85 | O 52% | 0.93 | 1.88 | 0.98 | 1.27 |
| 41 | 5.92 | O 50% | 0.88 | 0.69 | 0.78 | 0.78 |
| 42 | 6.00 | O 52% | 0.27 | 1.03 | 1.22 | 0.84 |
| 43 | 6.10 | O 45% | 0.58 | 0.50 | 1.27 | 0.79 |
| 44 | 6.17 | O 63% | 0.49 | 0.90 | 0.78 | 0.72 |
| 45 | 6.20 | O 64% | 0.45 | 0.82 | 0.23 | 0.50 |
| 46 | 6.43 | Y 38% | 1.19 | 1.06 | 1.27 | 1.18 |
| 47 | 6.45 | O 53% | 1.31 | 1.14 | 1.48 | 1.31 |
| 48 | 6.52 | O 44% | 1.21 | 1.22 | 1.34 | 1.26 |
| 49 | 6.62 | O 55% | 0.55 | 1.56 | 0.64 | 0.92 |
| 50 | 6.75 | O 65% | 0.23 | 0.75 | 0.96 | 0.65 |
| 51 | 6.78 | O 56% | 1.00 | 0.83 | 1.37 | 1.07 |
| 52 | 6.80 | O 53% | 1.28 | 1.22 | 1.24 | 1.25 |
| 53 | 6.93 | O 55% | 0.30 | 0.91 | 0.73 | 0.65 |
| 54 | 7.04 | O 59% | −0.07 | 0.74 | 0.94 | 0.54 |
| 55 | 7.22 | O 44% | 0.81 | 1.03 | 1.65 | 1.16 |
| 56 | 7.33 | O 68% | 0.20 | 0.68 | 0.55 | 0.48 |
| 57 | 7.47 | O 62% | 0.59 | 1.17 | 1.13 | 0.96 |
| 58 | 7.49 | O 61% | 0.17 | 0.97 | 0.98 | 0.71 |
| 59 | 7.56 | O 65% | 0.58 | 1.13 | 2.61 | 1.44 |
| 60 | 7.84 | O 70% | 0.52 | 0.16 | 0.07 | 0.25 |
| 61 | 7.92 | O 65% | 0.94 | 1.11 | 1.04 | 1.03 |
| 62 | 7.97 | O 62% | 0.81 | 0.75 | 1.03 | 0.86 |
| 63 | 8.17 | O 64% | 0.41 | 0.43 | 0.83 | 0.56 |
| 64 | 8.23 | O 62% | 0.43 | 0.87 | 1.61 | 0.97 |
| 65 | 8.32 | O 65% | 0.14 | 0.13 | 0.38 | 0.22 |
| 66 | 8.50 | O 74% | 0.67 | 0.92 | 0.79 | 0.79 |
| 67 | 8.55 | O 74% | 0.72 | −0.22 | 0.76 | 0.42 |
| 68 | 8.62 | O 74% | 0.74 | 0.81 | 0.58 | 0.71 |
| 69 | 8.66 | O 70% | 0.74 | 0.98 | 1.16 | 0.96 |
| 70 | 8.80 | O 67% | 0.76 | 0.57 | 0.98 | 0.77 |
| 71 | 8.85 | O 65% | 0.76 | 0.52 | 0.75 | 0.67 |
| 72 | 8.90 | O 70% | 0.74 | 0.51 | 0.74 | 0.66 |
| 73 | 9.13 | O 68% | 1.25 | 1.21 | 1.24 | 1.23 |
| 74 | 9.15 | O 78% | 0.40 | 0.43 | 0.53 | 0.45 |
| 75 | 9.29 | O 71% | 0.58 | 1.00 | 0.77 | 0.78 |
| 76 | 9.42 | O 77% | 0.83 | 0.74 | 0.95 | 0.84 |
| 77 | 9.48 | O 71% | 0.65 | 0.76 | 0.72 | 0.71 |
| 78 | 9.63 | O 59% | 0.76 | 0.99 | 1.00 | 0.92 |
| 79 | 9.97 | O 80% | 1.07 | 0.66 | 1.43 | 1.05 |
| 80 | 10.01 | O 72% | 1.06 | 0.73 | 1.18 | 0.99 |
| 81 | 10.03 | O 76% | 1.23 | 1.02 | 1.20 | 1.15 |
| 82 | 10.16 | O 63% | 1.21 | 0.80 | 1.28 | 1.10 |
| 83 | 10.48 | O 73% | 0.43 | 1.02 | 0.80 | 0.75 |
| 84 | 10.52 | O 87% | 0.73 | 0.27 | 0.70 | 0.57 |
| 85 | 10.71 | O 87% | 1.05 | 1.02 | 0.86 | 0.97 |
| 86 | 10.81 | O 85% | 0.66 | 0.71 | 1.44 | 0.94 |
| 87 | 10.92 | O 85% | 0.85 | 0.96 | 1.27 | 1.03 |
| 88 | 11.09 | O 86% | 0.75 | 0.98 | 0.89 | 0.87 |
| 89 | 11.20 | O 86% | 0.95 | 0.85 | 0.95 | 0.92 |
| 90 | 11.27 | O 88% | 1.02 | 0.62 | 0.97 | 0.87 |
| 91 | 11.40 | O 86% | 0.66 | 0.83 | 1.44 | 0.98 |
| 92 | 11.54 | O 88% | 0.76 | 0.93 | 1.19 | 0.96 |
| 93 | 11.61 | O 89% | 0.82 | 0.82 | 1.20 | 0.95 |
| 94 | 11.82 | O 87% | 0.75 | 0.79 | 0.79 | 0.78 |
| 95 | 11.92 | O 89% | 1.00 | 1.04 | 1.14 | 1.06 |
| 96 | 12.17 | O 90% | 0.88 | 1.04 | 1.24 | 1.05 |
| 97 | 12.27 | O 92% | 0.88 | 1.27 | 0.88 | 1.01 |
| 98 | 12.39 | O 92% | 0.83 | 1.44 | 0.78 | 1.01 |
| 99 | 12.53 | O 91% | 0.65 | 0.92 | 0.83 | 0.80 |
| 100 | 12.72 | O 90% | 0.62 | 1.32 | 1.18 | 1.04 |
| 101 | 12.85 | O 89% | 1.20 | 0.92 | 1.48 | 1.20 |
| 102 | 12.92 | O 85% | 0.64 | 0.75 | 1.02 | 0.80 |
| 103 | 13.15 | O 93% | 0.93 | 1.45 | 0.83 | 1.07 |
| 104 | 13.24 | O 93% | 0.91 | 1.24 | 1.07 | 1.07 |
| 105 | 13.32 | O 93% | 0.75 | 0.95 | 0.98 | 0.90 |
| 106 | 13.35 | O 93% | 0.83 | 0.85 | 1.26 | 0.98 |
| 107 | 13.43 | O 91% | 0.75 | 1.03 | 1.06 | 0.95 |
| 108 | 13.87 | O 88% | 0.85 | 0.75 | 1.39 | 1.00 |
| 109 | 14.06 | O 89% | 0.70 | 0.75 | 1.38 | 0.95 |
| 110 | 14.45 | O 90% | 1.23 | 1.29 | 1.52 | 1.35 |
| 111 | 14.56 | O 93% | 1.07 | 1.55 | 1.33 | 1.32 |
| 112 | 14.73 | O 89% | 0.93 | 1.16 | 1.56 | 1.21 |
| 113 | 15.08 | O 82% | 1.70 | 0.56 | 2.15 | 1.47 |
| 114 | 15.63 | O 91% | 2.11 | 0.92 | 1.18 | 1.41 |
| 115 | 16.61 | O 87% | 0.55 | 0.17 | 2.15 | 0.96 |
| 116 | 16.96 | O 90% | 1.84 | 1.49 | 1.18 | 1.50 |
| 117 | 17.08 | O 96% | 1.56 | 1.31 | 0.82 | 1.23 |
| 118 | 17.61 | O 86% | 1.69 | 1.39 | 0.82 | 1.30 |
| 119 | 21.00 | O 70% | 0.80 | 0.91 | 0.97 | 0.90 |
| 120 | 21.12 | O 68% | 0.92 | 0.88 | 1.08 | 0.96 |
| 121 | 21.16 | O 71% | 0.88 | 1.01 | 0.99 | 0.96 |
| 122 | 21.52 | O 70% | 0.93 | 1.05 | 1.07 | 1.02 |
| 123 | 21.81 | O 66% | 0.94 | 0.70 | 1.06 | 0.90 |
| 124 | 22.00 | O 65% | 0.90 | 0.71 | 0.95 | 0.85 |
| 125 | 22.21 | O 68% | 0.87 | 0.81 | 0.93 | 0.87 |
| 126 | 22.23 | O 67% | 0.93 | 0.80 | 0.88 | 0.87 |
| 127 | 22.43 | O 68% | 0.68 | 0.66 | 0.82 | 0.72 |
| 128 | 22.75 | O 65% | 0.70 | 0.70 | 0.82 | 0.74 |
| 129 | 22.82 | O 65% | 0.75 | 0.62 | 0.84 | 0.74 |
| 130 | 22.94 | O 69% | 0.77 | 0.59 | 0.87 | 0.75 |
| 131 | 23.02 | O 71% | 0.52 | 0.59 | 0.82 | 0.64 |
| 132 | 23.22 | O 81% | 0.62 | 0.73 | 0.83 | 0.73 |
| 133 | 23.26 | O 74% | 0.90 | 0.56 | 0.79 | 0.75 |
| 134 | 23.45 | O 80% | 0.71 | 0.68 | 0.87 | 0.75 |
| 135 | 23.75 | O 84% | 0.77 | 0.64 | 0.91 | 0.77 |
| 136 | 24.06 | O 76% | 0.77 | 0.66 | 0.86 | 0.76 |
| 137 | 24.13 | O 84% | 0.76 | 0.58 | 0.89 | 0.75 |
| 138 | 24.30 | O 81% | 0.71 | 0.78 | 0.74 | 0.74 |
| 139 | 24.47 | O 74% | 0.73 | 0.72 | 0.74 | 0.73 |
| 140 | 24.99 | O 82% | 0.42 | 0.31 | 0.26 | 0.33 |
| 141 | 25.21 | O 93% | 0.60 | 0.58 | 0.62 | 0.60 |
| 142 | 25.34 | O 95% | 0.77 | 0.68 | 0.57 | 0.68 |
| 143 | 25.42 | O 86% | 0.47 | 0.46 | 0.65 | 0.53 |
| 144 | 25.50 | O 96% | 0.66 | 0.68 | 0.63 | 0.65 |
| 145 | 25.79 | O 88% | 0.58 | 0.55 | 0.67 | 0.60 |
| 146 | 26.07 | O 78% | 0.58 | 0.38 | 0.75 | 0.57 |
| 147 | 27.34 | O 76% | 0.34 | 0.22 | 0.72 | 0.43 |
| 148 | 28.18 | O 74% | 0.31 | 0.16 | 0.68 | 0.38 |
| 149 | 28.25 | O 74% | 0.41 | 0.19 | 0.62 | 0.41 |
| 150 | 29.06 | O 78% | 0.39 | 0.22 | 1.03 | 0.55 |

Over the whole mesh, with the branches numbered by frequency at each wave vector:

| Branch | Range (THz) | Mean γ | Its standard deviation | Heat capacity at 300 K (k) | Mostly |
| --- | --- | --- | --- | --- | --- |
| 1 | 0.45 to 2.25 | 3.04 | 2.30 | 0.993 | Cu 47% |
| 2 | 0.60 to 2.42 | 1.99 | 1.47 | 0.992 | Cu 51% |
| 3 | 1.02 to 2.68 | 1.55 | 0.84 | 0.990 | Cu 48% |
| 4 | 1.12 to 2.79 | 1.21 | 0.81 | 0.989 | Cu 53% |
| 5 | 1.34 to 2.91 | 0.90 | 0.81 | 0.987 | Cu 45% |
| 6 | 1.87 to 3.01 | 0.83 | 0.67 | 0.986 | Cu 52% |
| 7 | 2.18 to 3.10 | 0.78 | 0.70 | 0.984 | Cu 50% |
| 8 | 2.44 to 3.22 | 0.72 | 0.59 | 0.983 | Cu 44% |
| 9 | 2.49 to 3.37 | 0.57 | 0.42 | 0.981 | Cu 39% |
| 10 | 2.72 to 3.47 | 0.63 | 0.52 | 0.979 | Cu 38% |
| 11 | 2.86 to 3.55 | 0.51 | 0.37 | 0.977 | Cu 36% |
| 12 | 3.00 to 3.64 | 0.44 | 0.30 | 0.976 | Cu 34% |
| 13 | 3.09 to 3.73 | 0.55 | 0.45 | 0.975 | Cu 32% |
| 14 | 3.22 to 3.80 | 0.42 | 0.30 | 0.973 | O 32% |
| 15 | 3.45 to 3.88 | 0.43 | 0.33 | 0.972 | O 33% |
| 16 | 3.57 to 3.93 | 0.39 | 0.33 | 0.970 | O 35% |
| 17 | 3.67 to 4.04 | 0.44 | 0.33 | 0.969 | O 34% |
| 18 | 3.77 to 4.11 | 0.49 | 0.22 | 0.967 | O 34% |
| 19 | 3.84 to 4.19 | 0.55 | 0.27 | 0.966 | O 33% |
| 20 | 3.93 to 4.26 | 0.55 | 0.26 | 0.964 | O 34% |
| 21 | 4.03 to 4.32 | 0.59 | 0.26 | 0.963 | O 34% |
| 22 | 4.12 to 4.41 | 0.60 | 0.23 | 0.962 | O 34% |
| 23 | 4.17 to 4.50 | 0.61 | 0.22 | 0.960 | O 34% |
| 24 | 4.23 to 4.61 | 0.63 | 0.18 | 0.959 | O 34% |
| 25 | 4.32 to 4.70 | 0.65 | 0.19 | 0.958 | O 34% |
| 26 | 4.41 to 4.79 | 0.66 | 0.17 | 0.956 | O 34% |
| 27 | 4.50 to 4.85 | 0.68 | 0.19 | 0.955 | O 37% |
| 28 | 4.57 to 4.91 | 0.70 | 0.18 | 0.953 | O 36% |
| 29 | 4.64 to 4.97 | 0.79 | 0.19 | 0.952 | O 38% |
| 30 | 4.67 to 5.04 | 0.82 | 0.19 | 0.950 | O 39% |
| 31 | 4.86 to 5.12 | 0.90 | 0.20 | 0.948 | O 38% |
| 32 | 4.92 to 5.22 | 0.90 | 0.21 | 0.946 | O 38% |
| 33 | 5.07 to 5.30 | 0.92 | 0.24 | 0.945 | O 39% |
| 34 | 5.14 to 5.39 | 0.98 | 0.23 | 0.943 | O 40% |
| 35 | 5.22 to 5.46 | 1.03 | 0.24 | 0.941 | O 40% |
| 36 | 5.29 to 5.58 | 0.98 | 0.25 | 0.939 | O 43% |
| 37 | 5.42 to 5.66 | 1.09 | 0.25 | 0.937 | O 45% |
| 38 | 5.52 to 5.75 | 1.13 | 0.28 | 0.935 | O 46% |
| 39 | 5.56 to 5.81 | 1.11 | 0.28 | 0.933 | O 46% |
| 40 | 5.70 to 5.89 | 0.93 | 0.24 | 0.931 | O 50% |
| 41 | 5.77 to 5.98 | 0.95 | 0.26 | 0.929 | O 49% |
| 42 | 5.87 to 6.05 | 0.95 | 0.24 | 0.927 | O 50% |
| 43 | 5.97 to 6.16 | 0.94 | 0.18 | 0.925 | O 51% |
| 44 | 6.03 to 6.28 | 0.97 | 0.21 | 0.923 | O 50% |
| 45 | 6.11 to 6.39 | 0.99 | 0.19 | 0.921 | O 50% |
| 46 | 6.18 to 6.47 | 0.98 | 0.20 | 0.919 | O 51% |
| 47 | 6.26 to 6.52 | 0.99 | 0.20 | 0.917 | O 52% |
| 48 | 6.40 to 6.66 | 0.91 | 0.19 | 0.914 | O 54% |
| 49 | 6.48 to 6.71 | 0.88 | 0.16 | 0.912 | O 54% |
| 50 | 6.59 to 6.79 | 0.92 | 0.16 | 0.910 | O 54% |
| 51 | 6.67 to 6.86 | 0.84 | 0.18 | 0.908 | O 55% |
| 52 | 6.77 to 6.94 | 0.89 | 0.16 | 0.906 | O 56% |
| 53 | 6.81 to 7.05 | 0.85 | 0.13 | 0.903 | O 57% |
| 54 | 6.88 to 7.17 | 0.87 | 0.14 | 0.901 | O 58% |
| 55 | 6.97 to 7.29 | 0.87 | 0.16 | 0.898 | O 58% |
| 56 | 7.09 to 7.42 | 0.86 | 0.15 | 0.895 | O 59% |
| 57 | 7.16 to 7.52 | 0.86 | 0.17 | 0.893 | O 61% |
| 58 | 7.21 to 7.60 | 0.89 | 0.14 | 0.891 | O 61% |
| 59 | 7.27 to 7.73 | 0.87 | 0.16 | 0.888 | O 60% |
| 60 | 7.37 to 7.86 | 0.85 | 0.19 | 0.885 | O 58% |
| 61 | 7.52 to 7.99 | 0.81 | 0.15 | 0.882 | O 61% |
| 62 | 7.64 to 8.05 | 0.83 | 0.16 | 0.879 | O 64% |
| 63 | 7.83 to 8.18 | 0.86 | 0.23 | 0.875 | O 64% |
| 64 | 7.93 to 8.25 | 0.83 | 0.18 | 0.871 | O 63% |
| 65 | 7.97 to 8.35 | 0.81 | 0.20 | 0.869 | O 66% |
| 66 | 8.15 to 8.51 | 0.88 | 0.19 | 0.865 | O 66% |
| 67 | 8.28 to 8.65 | 0.87 | 0.18 | 0.860 | O 67% |
| 68 | 8.43 to 8.75 | 0.88 | 0.16 | 0.857 | O 67% |
| 69 | 8.60 to 8.82 | 0.84 | 0.18 | 0.853 | O 69% |
| 70 | 8.69 to 8.94 | 0.91 | 0.20 | 0.850 | O 68% |
| 71 | 8.82 to 9.03 | 0.82 | 0.15 | 0.846 | O 70% |
| 72 | 8.93 to 9.16 | 0.83 | 0.16 | 0.843 | O 72% |
| 73 | 9.03 to 9.30 | 0.87 | 0.15 | 0.839 | O 71% |
| 74 | 9.14 to 9.35 | 0.85 | 0.17 | 0.836 | O 73% |
| 75 | 9.20 to 9.48 | 0.78 | 0.15 | 0.833 | O 75% |
| 76 | 9.30 to 9.61 | 0.78 | 0.16 | 0.829 | O 77% |
| 77 | 9.40 to 9.77 | 0.80 | 0.15 | 0.824 | O 73% |
| 78 | 9.57 to 9.94 | 0.81 | 0.18 | 0.820 | O 72% |
| 79 | 9.76 to 10.06 | 0.86 | 0.15 | 0.815 | O 75% |
| 80 | 9.85 to 10.19 | 0.81 | 0.16 | 0.811 | O 75% |
| 81 | 10.01 to 10.30 | 0.80 | 0.19 | 0.807 | O 74% |
| 82 | 10.09 to 10.49 | 0.83 | 0.20 | 0.803 | O 75% |
| 83 | 10.25 to 10.58 | 0.87 | 0.19 | 0.797 | O 73% |
| 84 | 10.38 to 10.85 | 0.80 | 0.18 | 0.792 | O 80% |
| 85 | 10.54 to 10.94 | 0.79 | 0.15 | 0.787 | O 81% |
| 86 | 10.67 to 11.02 | 0.79 | 0.14 | 0.782 | O 81% |
| 87 | 10.84 to 11.25 | 0.79 | 0.10 | 0.777 | O 88% |
| 88 | 11.05 to 11.38 | 0.75 | 0.15 | 0.770 | O 88% |
| 89 | 11.16 to 11.54 | 0.85 | 0.17 | 0.765 | O 89% |
| 90 | 11.23 to 11.67 | 0.89 | 0.19 | 0.761 | O 90% |
| 91 | 11.39 to 11.75 | 0.94 | 0.13 | 0.757 | O 90% |
| 92 | 11.52 to 11.85 | 0.89 | 0.14 | 0.753 | O 90% |
| 93 | 11.62 to 11.96 | 0.96 | 0.10 | 0.748 | O 90% |
| 94 | 11.81 to 12.06 | 0.93 | 0.11 | 0.744 | O 91% |
| 95 | 11.97 to 12.23 | 1.02 | 0.09 | 0.738 | O 91% |
| 96 | 12.11 to 12.34 | 1.01 | 0.08 | 0.734 | O 92% |
| 97 | 12.20 to 12.47 | 1.02 | 0.11 | 0.730 | O 92% |
| 98 | 12.32 to 12.61 | 1.01 | 0.07 | 0.726 | O 92% |
| 99 | 12.48 to 12.78 | 1.03 | 0.07 | 0.720 | O 92% |
| 100 | 12.58 to 12.94 | 1.02 | 0.08 | 0.715 | O 91% |
| 101 | 12.77 to 13.04 | 1.06 | 0.07 | 0.710 | O 92% |
| 102 | 12.88 to 13.14 | 1.05 | 0.07 | 0.706 | O 92% |
| 103 | 12.98 to 13.23 | 1.05 | 0.06 | 0.702 | O 91% |
| 104 | 13.15 to 13.35 | 1.03 | 0.06 | 0.697 | O 90% |
| 105 | 13.24 to 13.47 | 1.00 | 0.07 | 0.693 | O 91% |
| 106 | 13.31 to 13.56 | 1.01 | 0.07 | 0.690 | O 91% |
| 107 | 13.45 to 13.74 | 1.02 | 0.07 | 0.685 | O 90% |
| 108 | 13.67 to 13.99 | 1.07 | 0.07 | 0.675 | O 88% |
| 109 | 13.79 to 14.18 | 1.07 | 0.07 | 0.669 | O 90% |
| 110 | 13.87 to 14.44 | 1.15 | 0.09 | 0.663 | O 90% |
| 111 | 14.12 to 14.66 | 1.17 | 0.09 | 0.654 | O 91% |
| 112 | 14.46 to 14.82 | 1.16 | 0.05 | 0.644 | O 87% |
| 113 | 15.01 to 15.25 | 1.37 | 0.09 | 0.627 | O 84% |
| 114 | 15.20 to 15.62 | 1.40 | 0.04 | 0.617 | O 87% |
| 115 | 16.05 to 16.61 | 1.17 | 0.14 | 0.580 | O 89% |
| 116 | 16.33 to 16.95 | 1.52 | 0.09 | 0.572 | O 89% |
| 117 | 16.63 to 17.07 | 1.17 | 0.13 | 0.566 | O 91% |
| 118 | 17.16 to 17.61 | 1.35 | 0.03 | 0.546 | O 86% |
| 119 | 20.93 to 21.13 | 0.93 | 0.04 | 0.420 | O 69% |
| 120 | 21.09 to 21.36 | 0.90 | 0.05 | 0.415 | O 70% |
| 121 | 21.19 to 21.51 | 0.88 | 0.04 | 0.410 | O 70% |
| 122 | 21.38 to 21.85 | 0.91 | 0.05 | 0.401 | O 69% |
| 123 | 21.66 to 21.98 | 0.91 | 0.04 | 0.395 | O 68% |
| 124 | 21.83 to 22.29 | 0.90 | 0.04 | 0.388 | O 67% |
| 125 | 22.01 to 22.44 | 0.82 | 0.05 | 0.383 | O 67% |
| 126 | 22.21 to 22.69 | 0.81 | 0.05 | 0.377 | O 68% |
| 127 | 22.31 to 22.80 | 0.76 | 0.04 | 0.373 | O 69% |
| 128 | 22.47 to 22.94 | 0.75 | 0.03 | 0.369 | O 69% |
| 129 | 22.59 to 23.02 | 0.74 | 0.03 | 0.365 | O 69% |
| 130 | 22.71 to 23.12 | 0.73 | 0.04 | 0.361 | O 72% |
| 131 | 23.01 to 23.28 | 0.71 | 0.04 | 0.355 | O 74% |
| 132 | 23.19 to 23.50 | 0.70 | 0.04 | 0.350 | O 77% |
| 133 | 23.33 to 23.70 | 0.72 | 0.03 | 0.345 | O 76% |
| 134 | 23.57 to 24.01 | 0.72 | 0.04 | 0.337 | O 77% |
| 135 | 23.71 to 24.32 | 0.72 | 0.04 | 0.329 | O 81% |
| 136 | 23.99 to 24.53 | 0.70 | 0.04 | 0.324 | O 82% |
| 137 | 24.14 to 24.74 | 0.67 | 0.05 | 0.317 | O 82% |
| 138 | 24.28 to 25.04 | 0.66 | 0.04 | 0.310 | O 80% |
| 139 | 24.47 to 25.22 | 0.61 | 0.06 | 0.304 | O 85% |
| 140 | 24.93 to 25.28 | 0.59 | 0.07 | 0.300 | O 89% |
| 141 | 25.17 to 25.45 | 0.61 | 0.03 | 0.297 | O 91% |
| 142 | 25.25 to 25.57 | 0.61 | 0.03 | 0.294 | O 89% |
| 143 | 25.33 to 25.96 | 0.58 | 0.05 | 0.288 | O 86% |
| 144 | 25.49 to 26.16 | 0.62 | 0.08 | 0.284 | O 84% |
| 145 | 25.77 to 26.64 | 0.55 | 0.04 | 0.272 | O 80% |
| 146 | 26.10 to 26.89 | 0.59 | 0.05 | 0.264 | O 76% |
| 147 | 26.72 to 27.34 | 0.53 | 0.07 | 0.253 | O 75% |
| 148 | 27.29 to 28.17 | 0.38 | 0.02 | 0.240 | O 75% |
| 149 | 28.21 to 28.65 | 0.41 | 0.01 | 0.224 | O 74% |
| 150 | 28.80 to 29.13 | 0.58 | 0.01 | 0.213 | O 79% |

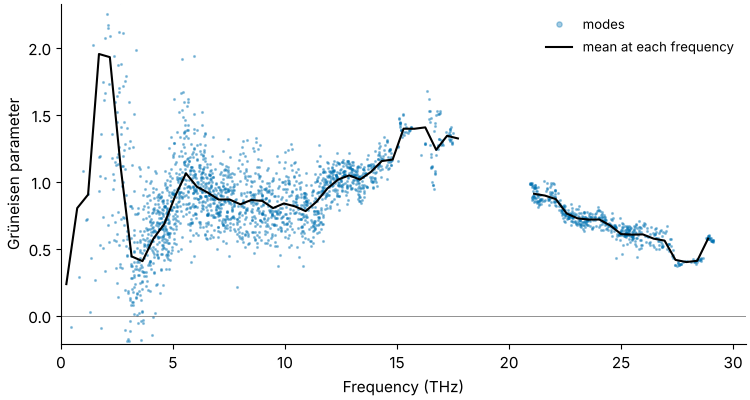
The volume Grüneisen parameters of 2,500 modes of S3 picked at random from the mesh, of which 28 lie outside the plot. A positive one softens as the crystal swells. Modes with a negative one hold 1.2% of the heat capacity at 300 K.

#### Expansion to first order

Warming at a fixed cell builds up a thermal pressure, positive in compression, whose slope with temperature is Σ c·γᵢ/V over the modes, where c is a mode's heat capacity. Letting the cell yield turns that into α = S·Σ c·γ/V. At 300 K, Cv = 2.2224 k per atom and V = 11.639 Å³ per atom, so Cv/V = 2.6363 MPa/K.

| Direction | γ, weighted by heat capacity | Thermal pressure's slope (MPa/K) | α (10⁻⁶/K) |
| --- | --- | --- | --- |
| xx | 0.876 | 2.309 | 9.51 |
| yy | 0.864 | 2.277 | 6.85 |
| zz | 0.903 | 2.380 | 2.22 |
| yz | 0.135 | 0.356 | 6.61 |
| xz | −0.246 | −0.648 | −15.94 |
| xy | −0.094 | −0.247 | −6.18 |

The first three add up to a volume coefficient of 18.6×10⁻⁶/K, and the shears are engineering strains. The tensor's principal values are −3.0, 5.0, 16.6×10⁻⁶/K. Zero-point motion alone swells the static cell by 0.63% in volume. The heat capacity at constant pressure adds T·V·α·C·α, which is 0.0144 k per atom at 300 K.

| T (K) | γ = αBV/Cv | α along a (10⁻⁶/K) | along b | along c | α volume | Volume over the static one (%) | Cp (J/(K mol of atoms)) |
| --- | --- | --- | --- | --- | --- | --- | --- |
| 30 | 1.357 | 2.04 | 0.14 | −1.17 | 1.23 | 0.631 | 0.808 |
| 40 | 1.168 | 3.12 | 0.30 | −1.69 | 2.17 | 0.632 | 1.655 |
| 50 | 1.066 | 3.95 | 0.51 | −1.96 | 3.18 | 0.635 | 2.660 |
| 75 | 0.965 | 5.34 | 1.16 | −1.91 | 5.77 | 0.646 | 5.343 |
| 100 | 0.933 | 6.27 | 1.85 | −1.43 | 8.20 | 0.664 | 7.849 |
| 125 | 0.921 | 6.98 | 2.48 | −0.87 | 10.32 | 0.687 | 10.020 |
| 150 | 0.915 | 7.56 | 3.04 | −0.33 | 12.13 | 0.715 | 11.864 |
| 200 | 0.908 | 8.44 | 3.94 | 0.61 | 14.99 | 0.783 | 14.781 |
| 250 | 0.903 | 9.06 | 4.59 | 1.34 | 17.06 | 0.864 | 16.953 |
| 300 | 0.897 | 9.51 | 5.08 | 1.90 | 18.59 | 0.953 | 18.598 |
| 350 | 0.893 | 9.84 | 5.44 | 2.33 | 19.71 | 1.049 | 19.854 |
| 400 | 0.889 | 10.09 | 5.71 | 2.66 | 20.56 | 1.150 | 20.823 |
| 450 | 0.886 | 10.28 | 5.91 | 2.91 | 21.21 | 1.254 | 21.580 |
| 500 | 0.883 | 10.42 | 6.07 | 3.11 | 21.71 | 1.361 | 22.179 |
| 600 | 0.880 | 10.63 | 6.30 | 3.40 | 22.42 | 1.582 | 23.054 |
| 700 | 0.877 | 10.76 | 6.44 | 3.58 | 22.88 | 1.809 | 23.650 |
| 800 | 0.876 | 10.85 | 6.54 | 3.71 | 23.20 | 2.040 | 24.080 |
| 900 | 0.875 | 10.92 | 6.61 | 3.80 | 23.42 | 2.273 | 24.404 |
| 1000 | 0.874 | 10.96 | 6.67 | 3.87 | 23.58 | 2.508 | 24.659 |

Under 30 K the mesh is too coarse for the few modes that count.

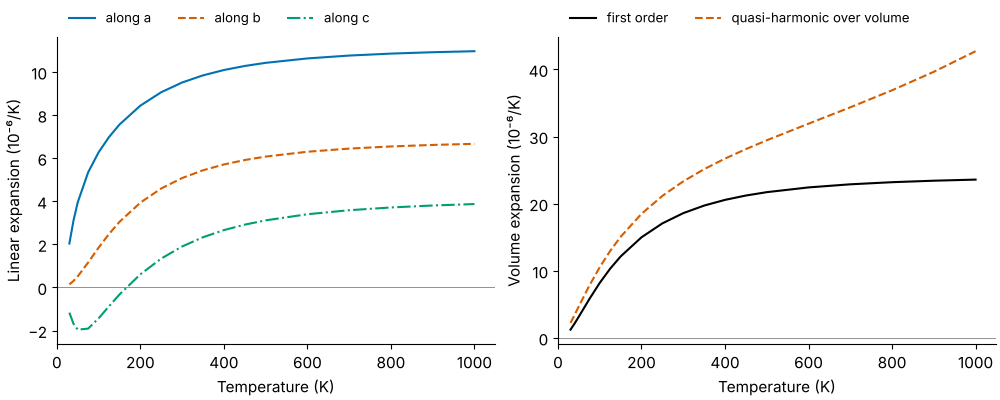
The coefficients of thermal expansion of S3, along the conventional cell's axes to first order (left) and of its volume (right). The quasi-harmonic curve ends where its least free energy leaves the volumes in the fit, or at 1,000 K.

#### The quasi-harmonic approximation over volume

At each of these volumes the cell's shape and the atoms were relaxed in the static potential, and the phonons were calculated again. Energies are in meV per atom, the static one being measured from the static minimum.

| Change (%) | Volume (Å³/atom) | Static energy | Static pressure (GPa) | Lowest mode (THz) | Mean (THz) | Phonons' free energy at 0 K | 300 K | 600 K | 900 K | In the fit |
| --- | --- | --- | --- | --- | --- | --- | --- | --- | --- | --- |
| −3.5 | 11.231 | 6.03 | 4.894 | 0.46 | 11.919 | 73.94 | 48.10 | −33.71 | −151.58 | yes |
| −2.0 | 11.406 | 1.92 | 2.688 | 0.45 | 11.774 | 73.04 | 46.83 | −35.76 | −154.51 | yes |
| −1.0 | 11.522 | 0.47 | 1.309 | 0.45 | 11.679 | 72.45 | 45.97 | −37.16 | −156.51 | yes |
| 0.0 | 11.639 | 0.00 | 0.000 | 0.45 | 11.585 | 71.87 | 45.11 | −38.58 | −158.55 | yes |
| 1.0 | 11.755 | 0.45 | −1.238 | 0.44 | 11.490 | 71.28 | 44.20 | −40.11 | −160.76 | yes |
| 2.0 | 11.871 | 1.78 | −2.400 | 0.44 | 11.396 | 70.70 | 43.25 | −41.72 | −163.08 | yes |
| 3.5 | 12.046 | 5.29 | −4.012 | 0.40 | 11.258 | 69.84 | 41.77 | −44.26 | −166.76 | yes |
| 5.0 | 12.221 | 10.46 | −5.440 | 0.32 | 11.126 | 69.02 | 40.14 | −47.15 | −170.98 | yes |
| 7.0 | 12.453 | 19.53 | −6.906 | 0.24i | 10.997 | 68.22 | 38.34 | −50.38 | −175.68 | no |
| 9.5 | 12.744 | 30.59 | −5.615 | 0.25i | 11.102 | 68.87 | 39.50 | −48.48 | −172.98 | no |

Modes that are imaginary or under 0.1 THz are left out of the sums, and take their entropy with them. So the fit uses the longest run of volumes round the static one in which a real lowest mode keeps a third of its frequency, the share that is left out changes by under 0.05%, the cell relaxed, and the results lie on smooth curves.

The static energy is fitted by a third-order Birch–Murnaghan curve, which gives the calculated pressures within 0.05 GPa, and the phonons' free energy by a parabola, which misses it at 300 K by at most 0.033 meV per atom. Their sum F is least at the equilibrium volume. There B = V·∂²F/∂V², α = (∂s/∂V)/B with s the entropy, and Cp = Cv + T·V·B·α².

| T (K) | Volume (Å³/atom) | B (GPa) | α volume (10⁻⁶/K) | The same to first order | Cp (J/(K mol of atoms)) |
| --- | --- | --- | --- | --- | --- |
| 0 | 11.7131 | 123.5 | 0.0 | 0.0 | 0.000 |
| 50 | 11.7141 | 123.1 | 4.7 | 3.2 | 2.692 |
| 75 | 11.7160 | 122.6 | 7.8 | 5.8 | 5.390 |
| 100 | 11.7185 | 122.0 | 10.5 | 8.2 | 7.905 |
| 125 | 11.7220 | 121.3 | 13.0 | 10.3 | 10.082 |
| 150 | 11.7262 | 120.5 | 15.1 | 12.1 | 11.930 |
| 200 | 11.7361 | 118.9 | 18.5 | 15.0 | 14.853 |
| 250 | 11.7477 | 117.2 | 21.2 | 17.1 | 17.033 |
| 300 | 11.7608 | 115.5 | 23.3 | 18.6 | 18.685 |
| 350 | 11.7751 | 113.7 | 25.1 | 19.7 | 19.951 |
| 400 | 11.7905 | 111.9 | 26.7 | 20.6 | 20.932 |
| 450 | 11.8066 | 110.1 | 28.1 | 21.2 | 21.703 |
| 500 | 11.8236 | 108.2 | 29.4 | 21.7 | 22.321 |
| 600 | 11.8600 | 104.4 | 31.9 | 22.4 | 23.244 |
| 700 | 11.8993 | 100.5 | 34.4 | 22.9 | 23.909 |
| 800 | 11.9416 | 96.5 | 36.9 | 23.2 | 24.430 |
| 900 | 11.9874 | 92.3 | 39.6 | 23.4 | 24.873 |
| 1000 | 12.0368 | 88.0 | 42.7 | 23.6 | 25.282 |

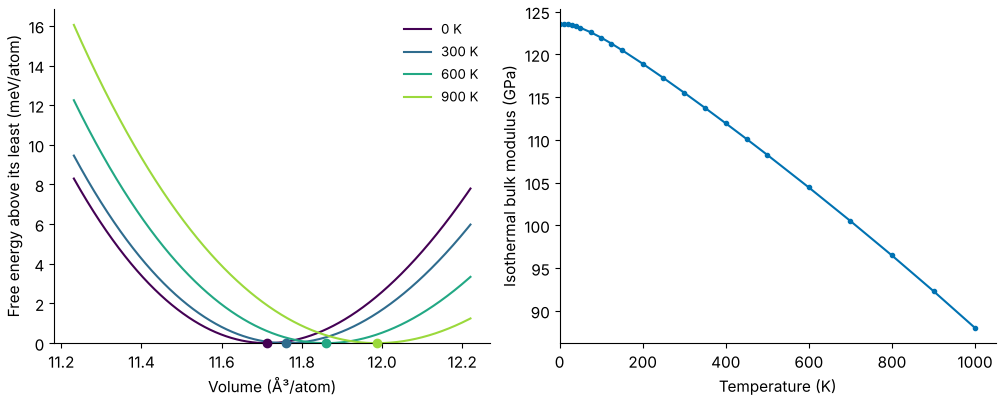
The fitted quasi-harmonic free energy of S3 against volume, each curve measured from its own lowest value, with a dot on each minimum that lies inside the range (left). The bulk modulus is the curvature at the minimum (right).

#### Error bars

The first-order calculation was repeated with a supercell of 1700 atoms, a mesh of 8×6×2 and strains of ±1.0%. Its lowest mode is 0.63 THz. At 300 K the two runs give the following.

| Run | α along a (10⁻⁶/K) | along b | along c | α volume | γ = αBV/Cv | Static B (GPa) | Cp (J/(K mol of atoms)) | Entropy (J/(K mol of atoms)) |
| --- | --- | --- | --- | --- | --- | --- | --- | --- |
| Main | 9.51 | 5.08 | 1.90 | 18.59 | 0.90 | 127.27 | 18.60 | 19.10 |
| Repeated | 9.86 | 5.15 | 1.55 | 18.81 | 0.91 | 127.14 | 18.60 | 19.10 |

The fit over volume was repeated without an outer volume.

| Fit | B (GPa) | α volume (10⁻⁶/K) |
| --- | --- | --- |
| All volumes | 115.51 | 23.32 |
| Without the smallest | 114.91 | 23.12 |
| Without the largest | 116.99 | 22.48 |

| Value | Source | Arithmetic | Change |
| --- | --- | --- | --- |
| Volume expansion, first order (10⁻⁶/K) | supercell, mesh and strain | 18.81 − 18.59 | 0.22 |
| Volume expansion, first order (10⁻⁶/K) | the two theories | 23.32 − 18.59 | 4.73 |
| Volume expansion, quasi-harmonic over volume (10⁻⁶/K) | the two theories | 18.59 − 23.32 | −4.73 |
| Volume expansion, quasi-harmonic over volume (10⁻⁶/K) | the fit's range | 22.48 − 23.32 | −0.84 |
| Grüneisen parameter, αBV/Cv | supercell, mesh and strain | 0.91 − 0.90 | 0.01 |
| Grüneisen parameter, αBV/Cv | the two theories | 4.73 × 0.0483, which is BV/Cv in 10⁶ K | 0.23 |
| Cp (J/(K mol of atoms)) | supercell, mesh and strain | 18.60 − 18.60 | 0.00 |
| Cp (J/(K mol of atoms)) | the expansion's bar | 2 × 4.74/24.66 × 0.12, which is Cp − Cv; 24.66 is the sum of the principal expansions without their signs | 0.05 |
| Vibrational entropy (J/(K mol of atoms)) | supercell, mesh and strain | 19.10 − 19.10 | 0.00 |
| Static bulk modulus (GPa) | supercell, mesh and strain | 127.14 − 127.27 | −0.13 |
| Bulk modulus, quasi-harmonic over volume (GPa) | the fit's range | 116.99 − 115.51 | 1.48 |

A value's bar is the root of the sum of the squares of its changes, and at least one in the last place that is printed.

### The polymorph's values

| At 300 K | Value | Error bar | The bar covers |
| --- | --- | --- | --- |
| Volume expansion, first order (10⁻⁶/K) | 18.6 | ±4.7 | supercell, mesh and strain; the two theories |
| Volume expansion, quasi-harmonic over volume (10⁻⁶/K) | 23.3 | ±4.8 | the two theories; the fit's range |
| Grüneisen parameter, αBV/Cv | 0.90 | ±0.23 | supercell, mesh and strain; the two theories |
| Cp (J/(K mol of atoms)) | 18.60 | ±0.05 | supercell, mesh and strain; the expansion's bar |
| Vibrational entropy (J/(K mol of atoms)) | 19.10 | ±0.01 | supercell, mesh and strain |
| Static bulk modulus (GPa) | 127.3 | ±0.1 | supercell, mesh and strain |
| Bulk modulus, quasi-harmonic over volume (GPa) | 115.5 | ±1.5 | the fit's range |
| Cp (J/(g K)) | 0.561 | ±0.002 | supercell, mesh and strain; the expansion's bar |
| Debye temperature of the hot limit, from the mean square frequency (K) | 854 | not calculated | nothing |

The linear expansion of S3 at 300 K, to first order and in 10⁻⁶/K, is:

| Run | Along a | Along b | Along c | Least principal value | Middle | Greatest |
| --- | --- | --- | --- | --- | --- | --- |
| Main | 9.5 | 5.1 | 1.9 | −3.0 | 5.0 | 16.6 |
| Repeated with other settings | 9.9 | 5.1 | 1.6 | −3.0 | 5.1 | 16.8 |

As a test, six supercells were drawn from the harmonic phonons' own distribution of displacements, with zero-point motion. This is the rms force that the harmonic constants miss in them, as a share of the whole, at the first of 100, 300 and 600 K where it passes 40%. The test's supercell is smaller than the phonons', and has harmonic constants of its own. A large share need not shift an element's mean frequency much.

| T (K) | All atoms of S3 | O | V | Cu | Y |
| --- | --- | --- | --- | --- | --- |
| 300 | 25% | 24% | 19% | 45% | 23% |

No bar covers anharmonicity beyond the quasi-harmonic level or the functional's error. The potential has no spins, so magnetic order, its heat capacity and its coupling to the lattice are left out. For Cu in S3 45% of the rms force isn't harmonic at 300 K, so that element's motion is rough from there. No separate long-range electric term is added to the phonons, so the splitting of longitudinal from transverse optical modes is missing at Γ and rough near it. Values above room temperature assume that the phase survives.

## Thermal conductivity of the lattice of polymorph S3

The phonons here are calculated in the learned interatomic potential that was used for the structure search.

Phonons carry heat in two ways. Each mode travels as a particle until it is scattered, which gives κ = Σ c·v·v·τ/V from its heat capacity c, group velocity v and lifetime τ. Where branches lie closer together than their widths, heat also passes between them like a wave. That second part, the coherence, comes from the terms of the Green–Kubo formula that join two different branches at one wave vector, each weighted by a Lorentzian of their difference in frequency with the sum of their widths. It is negligible in simple crystals, but its share grows with temperature, and it can dominate in large or soft cells. Both need the modes' widths, and so the cubic part of the energy.

### Polymorph S3

The structure (50 atoms in the primitive cell) is at rest in the potential, and its harmonic constants come from a supercell of 3500 atoms.

#### How anharmonic it is

Six supercells were drawn at each temperature from the harmonic phonons' own distribution of displacements, with zero-point motion and without modes under 0.3 THz. The measure is the rms of the force that the harmonic constants miss, over the rms of the whole force. The test's supercell is smaller than the phonons', and has harmonic constants of its own. Perturbation theory is taken here to be rough where that passes 0.4.

| T (K) | All atoms | O | V | Cu | Y |
| --- | --- | --- | --- | --- | --- |
| 100 | 0.169 | 0.163 | 0.164 | 0.253 | 0.174 |
| 300 | 0.246 | 0.241 | 0.188 | 0.453 | 0.234 |
| 600 | 0.325 | 0.322 | 0.261 | 0.533 | 0.302 |

#### Third-order force constants

Each atom of the primitive cell was moved by ±0.03 Å along each axis, together with each atom within 4.91 Å of it, in a supercell of 250 atoms. That took 75,960 supercells. From the force F on a third atom, Φ = −[F(+,+) − F(+,−) − F(−,+) + F(−,−)]/(4h²), where h is the step. The constants were kept for the 42,686 ordered sets of three atoms, the first in the primitive cell, that all lie within that range of one another. They should not depend on the order of the three, and averaging over the orders changed them by 0.50%. They should also sum to zero over any one atom, since moving the whole crystal costs nothing. The cut-off breaks that rule slightly, and restoring it changed them by 1.25%.

#### Widths

A mode decays into two others, or merges with one, at a rate given by the golden rule, and its width is that rate over 2π. The sum runs over a mesh of 144 wave vectors, of which 74 are distinct, with tetrahedra for the conservation of energy. Natural isotopes add a width that doesn't depend on temperature. Widths here are full widths in THz, and a lifetime is τ = 1/(2π × width). These are the optical modes at Γ. The rule fails for a mode that is wider than its frequency, and overstates the isotopes' width in a flat branch. No separate long-range electric term is added to the phonons, so the splitting of longitudinal from transverse optical modes is missing at Γ and rough near it.

| Mode | THz | Width at 100 K | 300 K | 600 K | From isotopes | Lifetime at 300 K (ps) |
| --- | --- | --- | --- | --- | --- | --- |
| 4 | 1.37 | 0.0332 | 0.1260 | 0.2605 | 0.0000 | 1.26 |
| 5 | 1.49 | 0.0045 | 0.0187 | 0.0391 | 0.0000 | 8.51 |
| 6 | 1.89 | 0.0115 | 0.0472 | 0.0986 | 0.0001 | 3.36 |
| 7 | 2.03 | 0.0119 | 0.0527 | 0.1111 | 0.0003 | 3.00 |
| 8 | 2.43 | 0.0966 | 0.3666 | 0.7552 | 0.0005 | 0.434 |
| 9 | 2.50 | 0.0402 | 0.1661 | 0.3461 | 0.0005 | 0.955 |
| 10 | 2.79 | 0.0787 | 0.3145 | 0.6526 | 0.0008 | 0.505 |
| 11 | 3.02 | 0.0547 | 0.2226 | 0.4623 | 0.0008 | 0.713 |
| 12 | 3.22 | 0.0170 | 0.0768 | 0.1623 | 0.0004 | 2.06 |
| 13 | 3.23 | 0.0180 | 0.0771 | 0.1620 | 0.0004 | 2.06 |
| 14 | 3.35 | 0.0271 | 0.1125 | 0.2349 | 0.0004 | 1.41 |
| 15 | 3.47 | 0.0214 | 0.0894 | 0.1873 | 0.0003 | 1.77 |
| 16 | 3.59 | 0.0281 | 0.1093 | 0.2268 | 0.0003 | 1.45 |
| 17 | 3.64 | 0.0263 | 0.1118 | 0.2350 | 0.0004 | 1.42 |
| 18 | 3.75 | 0.0385 | 0.1486 | 0.3089 | 0.0003 | 1.07 |
| 19 | 3.97 | 0.0817 | 0.2687 | 0.5470 | 0.0004 | 0.591 |
| 20 | 4.04 | 0.0163 | 0.0700 | 0.1477 | 0.0002 | 2.27 |
| 21 | 4.15 | 0.0783 | 0.2612 | 0.5328 | 0.0006 | 0.608 |
| 22 | 4.29 | 0.0120 | 0.0577 | 0.1232 | 0.0003 | 2.75 |
| 23 | 4.43 | 0.0312 | 0.1149 | 0.2383 | 0.0003 | 1.38 |
| 24 | 4.49 | 0.2010 | 0.6072 | 1.2216 | 0.0010 | 0.262 |
| 25 | 4.53 | 0.0526 | 0.1881 | 0.3880 | 0.0006 | 0.844 |
| 26 | 4.60 | 0.0499 | 0.1752 | 0.3612 | 0.0005 | 0.906 |
| 27 | 4.64 | 0.0166 | 0.0859 | 0.1857 | 0.0003 | 1.85 |
| 28 | 4.66 | 0.0717 | 0.2328 | 0.4742 | 0.0006 | 0.682 |
| 29 | 4.85 | 0.0493 | 0.1770 | 0.3661 | 0.0004 | 0.897 |
| 30 | 4.91 | 0.0322 | 0.1227 | 0.2560 | 0.0003 | 1.29 |
| 31 | 5.06 | 0.0183 | 0.0835 | 0.1781 | 0.0001 | 1.90 |
| 32 | 5.07 | 0.0321 | 0.1269 | 0.2656 | 0.0002 | 1.25 |
| 33 | 5.15 | 0.0436 | 0.1559 | 0.3227 | 0.0003 | 1.02 |
| 34 | 5.27 | 0.0272 | 0.1135 | 0.2395 | 0.0002 | 1.40 |
| 35 | 5.29 | 0.0373 | 0.1434 | 0.2997 | 0.0002 | 1.11 |
| 36 | 5.37 | 0.0633 | 0.2156 | 0.4429 | 0.0001 | 0.738 |
| 37 | 5.41 | 0.0432 | 0.1724 | 0.3618 | 0.0002 | 0.922 |
| 38 | 5.52 | 0.1370 | 0.4324 | 0.8785 | 0.0002 | 0.368 |
| 39 | 5.58 | 0.1482 | 0.4707 | 0.9594 | 0.0004 | 0.338 |
| 40 | 5.85 | 0.0415 | 0.1639 | 0.3462 | 0.0001 | 0.970 |
| 41 | 5.92 | 0.0672 | 0.2290 | 0.4718 | 0.0004 | 0.694 |
| 42 | 6.00 | 0.0500 | 0.1988 | 0.4179 | 0.0003 | 0.799 |
| 43 | 6.10 | 0.0568 | 0.2102 | 0.4377 | 0.0007 | 0.755 |
| 44 | 6.17 | 0.0533 | 0.2078 | 0.4367 | 0.0004 | 0.765 |
| 45 | 6.20 | 0.0518 | 0.1884 | 0.3926 | 0.0002 | 0.844 |
| 46 | 6.43 | 0.0368 | 0.1453 | 0.3060 | 0.0003 | 1.09 |
| 47 | 6.45 | 0.0466 | 0.1861 | 0.3924 | 0.0003 | 0.854 |
| 48 | 6.52 | 0.0651 | 0.2355 | 0.4895 | 0.0004 | 0.675 |
| 49 | 6.62 | 0.0614 | 0.2184 | 0.4536 | 0.0003 | 0.728 |
| 50 | 6.75 | 0.0524 | 0.1981 | 0.4143 | 0.0004 | 0.801 |
| 51 | 6.78 | 0.0719 | 0.2544 | 0.5273 | 0.0003 | 0.625 |
| 52 | 6.80 | 0.0386 | 0.1539 | 0.3242 | 0.0003 | 1.03 |
| 53 | 6.93 | 0.0416 | 0.1619 | 0.3429 | 0.0004 | 0.980 |
| 54 | 7.04 | 0.0626 | 0.2265 | 0.4711 | 0.0004 | 0.701 |
| 55 | 7.22 | 0.0692 | 0.2445 | 0.5084 | 0.0002 | 0.650 |
| 56 | 7.33 | 0.0469 | 0.1710 | 0.3580 | 0.0004 | 0.929 |
| 57 | 7.47 | 0.0590 | 0.2055 | 0.4273 | 0.0004 | 0.773 |
| 58 | 7.49 | 0.0657 | 0.2241 | 0.4640 | 0.0004 | 0.709 |
| 59 | 7.56 | 0.1261 | 0.4039 | 0.8250 | 0.0004 | 0.394 |
| 60 | 7.84 | 0.0639 | 0.2092 | 0.4332 | 0.0003 | 0.759 |
| 61 | 7.92 | 0.0759 | 0.2527 | 0.5233 | 0.0005 | 0.629 |
| 62 | 7.97 | 0.0675 | 0.2180 | 0.4493 | 0.0004 | 0.729 |
| 63 | 8.17 | 0.0653 | 0.2093 | 0.4317 | 0.0004 | 0.759 |
| 64 | 8.23 | 0.0993 | 0.3136 | 0.6442 | 0.0009 | 0.506 |
| 65 | 8.32 | 0.0780 | 0.2461 | 0.5065 | 0.0002 | 0.646 |
| 66 | 8.50 | 0.0754 | 0.2379 | 0.4919 | 0.0004 | 0.668 |
| 67 | 8.55 | 0.0928 | 0.2912 | 0.5999 | 0.0004 | 0.546 |
| 68 | 8.62 | 0.0784 | 0.2409 | 0.4957 | 0.0003 | 0.660 |
| 69 | 8.66 | 0.0760 | 0.2426 | 0.5059 | 0.0004 | 0.655 |
| 70 | 8.80 | 0.0506 | 0.1634 | 0.3420 | 0.0007 | 0.970 |
| 71 | 8.85 | 0.0901 | 0.2637 | 0.5377 | 0.0004 | 0.602 |
| 72 | 8.90 | 0.0657 | 0.2127 | 0.4426 | 0.0010 | 0.745 |
| 73 | 9.13 | 0.0791 | 0.2437 | 0.5040 | 0.0006 | 0.651 |
| 74 | 9.15 | 0.0816 | 0.2457 | 0.5065 | 0.0007 | 0.646 |
| 75 | 9.29 | 0.1038 | 0.2992 | 0.6122 | 0.0009 | 0.530 |
| 76 | 9.42 | 0.0888 | 0.2492 | 0.5082 | 0.0012 | 0.636 |
| 77 | 9.48 | 0.0909 | 0.2526 | 0.5118 | 0.0006 | 0.628 |
| 78 | 9.63 | 0.0836 | 0.2527 | 0.5242 | 0.0013 | 0.627 |
| 79 | 9.97 | 0.0931 | 0.2639 | 0.5405 | 0.0005 | 0.602 |
| 80 | 10.01 | 0.0830 | 0.2305 | 0.4713 | 0.0019 | 0.685 |
| 81 | 10.03 | 0.1046 | 0.2848 | 0.5796 | 0.0010 | 0.557 |
| 82 | 10.16 | 0.0728 | 0.2121 | 0.4374 | 0.0020 | 0.743 |
| 83 | 10.48 | 0.1182 | 0.3225 | 0.6571 | 0.0007 | 0.493 |
| 84 | 10.52 | 0.1234 | 0.3131 | 0.6303 | 0.0005 | 0.508 |
| 85 | 10.71 | 0.1356 | 0.3656 | 0.7465 | 0.0009 | 0.434 |
| 86 | 10.81 | 0.1423 | 0.3636 | 0.7381 | 0.0006 | 0.437 |
| 87 | 10.92 | 0.1200 | 0.3038 | 0.6181 | 0.0012 | 0.522 |
| 88 | 11.09 | 0.1177 | 0.2952 | 0.5966 | 0.0007 | 0.538 |
| 89 | 11.20 | 0.1179 | 0.3014 | 0.6129 | 0.0009 | 0.526 |
| 90 | 11.27 | 0.1076 | 0.2800 | 0.5697 | 0.0006 | 0.567 |
| 91 | 11.40 | 0.1401 | 0.3437 | 0.6865 | 0.0011 | 0.462 |
| 92 | 11.54 | 0.1225 | 0.3048 | 0.6164 | 0.0010 | 0.520 |
| 93 | 11.61 | 0.1244 | 0.3035 | 0.6133 | 0.0010 | 0.523 |
| 94 | 11.82 | 0.1127 | 0.2747 | 0.5554 | 0.0008 | 0.578 |
| 95 | 11.92 | 0.1352 | 0.3522 | 0.7268 | 0.0010 | 0.451 |
| 96 | 12.17 | 0.1554 | 0.3819 | 0.7769 | 0.0017 | 0.415 |
| 97 | 12.27 | 0.1382 | 0.3302 | 0.6697 | 0.0016 | 0.480 |
| 98 | 12.39 | 0.1191 | 0.2927 | 0.6019 | 0.0030 | 0.538 |
| 99 | 12.53 | 0.1360 | 0.3207 | 0.6489 | 0.0034 | 0.491 |
| 100 | 12.72 | 0.1666 | 0.3971 | 0.8069 | 0.0019 | 0.399 |
| 101 | 12.85 | 0.1415 | 0.3698 | 0.7666 | 0.0015 | 0.429 |
| 102 | 12.92 | 0.1345 | 0.3217 | 0.6572 | 0.0011 | 0.493 |
| 103 | 13.15 | 0.1527 | 0.3580 | 0.7233 | 0.0013 | 0.443 |
| 104 | 13.24 | 0.1529 | 0.3555 | 0.7230 | 0.0017 | 0.446 |
| 105 | 13.32 | 0.1606 | 0.3655 | 0.7355 | 0.0039 | 0.431 |
| 106 | 13.35 | 0.1728 | 0.3936 | 0.7964 | 0.0025 | 0.402 |
| 107 | 13.43 | 0.1653 | 0.3767 | 0.7582 | 0.0017 | 0.421 |
| 108 | 13.87 | 0.1835 | 0.4196 | 0.8381 | 0.0026 | 0.377 |
| 109 | 14.06 | 0.2147 | 0.4735 | 0.9346 | 0.0021 | 0.335 |
| 110 | 14.45 | 0.2177 | 0.4893 | 0.9707 | 0.0013 | 0.324 |
| 111 | 14.56 | 0.2222 | 0.4786 | 0.9439 | 0.0005 | 0.332 |
| 112 | 14.73 | 0.2297 | 0.4951 | 0.9734 | 0.0039 | 0.319 |
| 113 | 15.08 | 0.2174 | 0.5080 | 1.0099 | 0.0008 | 0.313 |
| 114 | 15.63 | 0.1061 | 0.2550 | 0.5163 | 0.0004 | 0.623 |
| 115 | 16.61 | 0.1483 | 0.3090 | 0.6035 | 0.0392 | 0.457 |
| 116 | 16.96 | 0.2483 | 0.5143 | 0.9853 | 0.0007 | 0.309 |
| 117 | 17.08 | 0.2173 | 0.4509 | 0.8663 | 0.0000 | 0.353 |
| 118 | 17.61 | 0.2648 | 0.5351 | 1.0126 | 0.0006 | 0.297 |
| 119 | 21.00 | 0.1563 | 0.2928 | 0.5480 | 0.0026 | 0.539 |
| 120 | 21.12 | 0.1632 | 0.2921 | 0.5400 | 0.0088 | 0.529 |
| 121 | 21.16 | 0.1870 | 0.3303 | 0.6076 | 0.0127 | 0.464 |
| 122 | 21.52 | 0.1624 | 0.2880 | 0.5311 | 0.0006 | 0.551 |
| 123 | 21.81 | 0.1678 | 0.2777 | 0.5032 | 0.0028 | 0.567 |
| 124 | 22.00 | 0.1781 | 0.2917 | 0.5259 | 0.0015 | 0.543 |
| 125 | 22.21 | 0.1529 | 0.2525 | 0.4562 | 0.0034 | 0.622 |
| 126 | 22.23 | 0.1759 | 0.2930 | 0.5309 | 0.0021 | 0.539 |
| 127 | 22.43 | 0.1715 | 0.3210 | 0.5996 | 0.0023 | 0.492 |
| 128 | 22.75 | 0.1559 | 0.2553 | 0.4588 | 0.0058 | 0.610 |
| 129 | 22.82 | 0.1838 | 0.2874 | 0.5094 | 0.0056 | 0.543 |
| 130 | 22.94 | 0.1358 | 0.2499 | 0.4646 | 0.0022 | 0.631 |
| 131 | 23.02 | 0.1427 | 0.2933 | 0.5595 | 0.0032 | 0.537 |
| 132 | 23.22 | 0.1798 | 0.3179 | 0.5816 | 0.0046 | 0.494 |
| 133 | 23.26 | 0.1605 | 0.2554 | 0.4538 | 0.0032 | 0.615 |
| 134 | 23.45 | 0.1883 | 0.3276 | 0.5954 | 0.0042 | 0.480 |
| 135 | 23.75 | 0.1828 | 0.2836 | 0.4968 | 0.0061 | 0.550 |
| 136 | 24.06 | 0.1626 | 0.2640 | 0.4692 | 0.0023 | 0.598 |
| 137 | 24.13 | 0.1747 | 0.2733 | 0.4793 | 0.0064 | 0.569 |
| 138 | 24.30 | 0.2311 | 0.3616 | 0.6337 | 0.0025 | 0.437 |
| 139 | 24.47 | 0.1898 | 0.3156 | 0.5622 | 0.0022 | 0.501 |
| 140 | 24.99 | 0.1819 | 0.2935 | 0.5162 | 0.0060 | 0.532 |
| 141 | 25.21 | 0.2561 | 0.4066 | 0.7115 | 0.0102 | 0.382 |
| 142 | 25.34 | 0.2733 | 0.4043 | 0.6925 | 0.0152 | 0.379 |
| 143 | 25.42 | 0.2117 | 0.3361 | 0.5873 | 0.0055 | 0.466 |
| 144 | 25.50 | 0.2543 | 0.3961 | 0.6878 | 0.0131 | 0.389 |
| 145 | 25.79 | 0.2783 | 0.3999 | 0.6778 | 0.0030 | 0.395 |
| 146 | 26.07 | 0.2438 | 0.3810 | 0.6620 | 0.0006 | 0.417 |
| 147 | 27.34 | 0.2437 | 0.3371 | 0.5603 | 0.0055 | 0.465 |
| 148 | 28.18 | 0.1284 | 0.1869 | 0.3146 | 0.0001 | 0.851 |
| 149 | 28.25 | 0.0937 | 0.1391 | 0.2356 | 0.0123 | 1.05 |
| 150 | 29.06 | 0.0883 | 0.1297 | 0.2180 | 0.0748 | 0.778 |

Over the whole mesh at 300 K, with the branches numbered by frequency and the means weighted by heat capacity:

| Branch | Mean THz | Heat capacity (kJ/(m³ K)) | Mean speed (km/s) | Mean width (THz) | Particle conductivity (mW/(m K)) |
| --- | --- | --- | --- | --- | --- |
| 1 | 1.76 | 23.4 | 1.525 | 0.2027 | 136.5 |
| 2 | 1.93 | 23.4 | 1.533 | 0.1614 | 260.7 |
| 3 | 2.13 | 23.3 | 1.488 | 0.1637 | 60.7 |
| 4 | 2.25 | 23.5 | 1.433 | 0.1605 | 98.8 |
| 5 | 2.43 | 23.4 | 1.477 | 0.1246 | 109.6 |
| 6 | 2.59 | 23.4 | 1.185 | 0.1297 | 26.4 |
| 7 | 2.72 | 23.4 | 0.973 | 0.1311 | 15.1 |
| 8 | 2.87 | 23.3 | 0.982 | 0.1227 | 15.0 |
| 9 | 3.01 | 23.3 | 1.034 | 0.0902 | 21.7 |
| 10 | 3.14 | 23.2 | 0.812 | 0.0972 | 13.4 |
| 11 | 3.27 | 23.2 | 0.926 | 0.0924 | 17.7 |
| 12 | 3.38 | 23.2 | 0.798 | 0.0849 | 12.4 |
| 13 | 3.48 | 23.1 | 0.714 | 0.0979 | 8.6 |
| 14 | 3.57 | 23.1 | 0.643 | 0.0947 | 9.0 |
| 15 | 3.68 | 23.1 | 0.620 | 0.1016 | 6.4 |
| 16 | 3.77 | 23.0 | 0.531 | 0.1085 | 4.1 |
| 17 | 3.87 | 23.0 | 0.595 | 0.1209 | 5.1 |
| 18 | 3.95 | 23.0 | 0.611 | 0.1229 | 5.6 |
| 19 | 4.05 | 22.9 | 0.497 | 0.1389 | 3.5 |
| 20 | 4.13 | 22.9 | 0.523 | 0.1623 | 3.0 |
| 21 | 4.20 | 22.9 | 0.488 | 0.1514 | 2.7 |
| 22 | 4.29 | 22.8 | 0.519 | 0.1536 | 3.3 |
| 23 | 4.36 | 22.8 | 0.467 | 0.1712 | 2.2 |
| 24 | 4.44 | 22.8 | 0.521 | 0.1982 | 2.2 |
| 25 | 4.51 | 22.7 | 0.468 | 0.1908 | 1.8 |
| 26 | 4.59 | 22.7 | 0.474 | 0.1878 | 2.0 |
| 27 | 4.68 | 22.6 | 0.507 | 0.1884 | 2.1 |
| 28 | 4.75 | 22.6 | 0.506 | 0.1975 | 2.2 |
| 29 | 4.83 | 22.6 | 0.493 | 0.1765 | 2.3 |
| 30 | 4.91 | 22.5 | 0.471 | 0.1811 | 1.9 |
| 31 | 5.01 | 22.5 | 0.461 | 0.1941 | 1.7 |
| 32 | 5.10 | 22.5 | 0.480 | 0.1943 | 1.9 |
| 33 | 5.18 | 22.4 | 0.419 | 0.1971 | 1.4 |
| 34 | 5.26 | 22.4 | 0.452 | 0.1893 | 1.7 |
| 35 | 5.35 | 22.3 | 0.537 | 0.1680 | 2.6 |
| 36 | 5.44 | 22.3 | 0.508 | 0.1640 | 2.5 |
| 37 | 5.54 | 22.2 | 0.462 | 0.1815 | 2.0 |
| 38 | 5.63 | 22.2 | 0.451 | 0.1931 | 1.7 |
| 39 | 5.70 | 22.1 | 0.466 | 0.1936 | 1.7 |
| 40 | 5.80 | 22.1 | 0.501 | 0.2007 | 1.8 |
| 41 | 5.89 | 22.0 | 0.479 | 0.1985 | 1.7 |
| 42 | 5.98 | 22.0 | 0.476 | 0.1949 | 1.7 |
| 43 | 6.08 | 21.9 | 0.481 | 0.1988 | 1.9 |
| 44 | 6.16 | 21.9 | 0.493 | 0.1843 | 2.1 |
| 45 | 6.24 | 21.8 | 0.477 | 0.2031 | 1.6 |
| 46 | 6.33 | 21.8 | 0.454 | 0.2010 | 1.5 |
| 47 | 6.42 | 21.7 | 0.490 | 0.2114 | 1.6 |
| 48 | 6.50 | 21.7 | 0.480 | 0.2052 | 1.7 |
| 49 | 6.58 | 21.6 | 0.406 | 0.2064 | 1.1 |
| 50 | 6.68 | 21.6 | 0.456 | 0.2071 | 1.4 |
| 51 | 6.76 | 21.5 | 0.479 | 0.2013 | 1.6 |
| 52 | 6.85 | 21.5 | 0.452 | 0.2001 | 1.4 |
| 53 | 6.94 | 21.4 | 0.427 | 0.1997 | 1.3 |
| 54 | 7.03 | 21.4 | 0.451 | 0.2101 | 1.4 |
| 55 | 7.13 | 21.3 | 0.494 | 0.2007 | 1.7 |
| 56 | 7.24 | 21.2 | 0.537 | 0.2095 | 2.0 |
| 57 | 7.32 | 21.2 | 0.477 | 0.2006 | 1.5 |
| 58 | 7.40 | 21.1 | 0.462 | 0.1993 | 1.5 |
| 59 | 7.49 | 21.1 | 0.483 | 0.2093 | 1.5 |
| 60 | 7.61 | 21.0 | 0.507 | 0.2197 | 1.5 |
| 61 | 7.72 | 20.9 | 0.611 | 0.2182 | 2.5 |
| 62 | 7.83 | 20.9 | 0.532 | 0.2267 | 1.8 |
| 63 | 7.98 | 20.7 | 0.476 | 0.2419 | 1.4 |
| 64 | 8.09 | 20.7 | 0.449 | 0.2477 | 1.1 |
| 65 | 8.18 | 20.6 | 0.477 | 0.2509 | 1.2 |
| 66 | 8.32 | 20.5 | 0.636 | 0.2541 | 2.2 |
| 67 | 8.46 | 20.4 | 0.514 | 0.2609 | 1.3 |
| 68 | 8.58 | 20.3 | 0.513 | 0.2641 | 1.4 |
| 69 | 8.71 | 20.2 | 0.389 | 0.2872 | 0.8 |
| 70 | 8.81 | 20.2 | 0.418 | 0.2964 | 0.8 |
| 71 | 8.92 | 20.1 | 0.453 | 0.2577 | 1.1 |
| 72 | 9.03 | 20.0 | 0.433 | 0.2644 | 1.0 |
| 73 | 9.15 | 19.9 | 0.465 | 0.2589 | 1.3 |
| 74 | 9.24 | 19.8 | 0.431 | 0.2541 | 1.0 |
| 75 | 9.35 | 19.8 | 0.509 | 0.2496 | 1.5 |
| 76 | 9.48 | 19.7 | 0.474 | 0.2482 | 1.2 |
| 77 | 9.61 | 19.6 | 0.579 | 0.2498 | 1.7 |
| 78 | 9.74 | 19.5 | 0.555 | 0.2528 | 1.7 |
| 79 | 9.91 | 19.3 | 0.491 | 0.2670 | 1.3 |
| 80 | 10.02 | 19.2 | 0.474 | 0.2566 | 1.1 |
| 81 | 10.15 | 19.1 | 0.498 | 0.2593 | 1.2 |
| 82 | 10.26 | 19.0 | 0.537 | 0.2573 | 1.6 |
| 83 | 10.43 | 18.9 | 0.416 | 0.2820 | 0.8 |
| 84 | 10.58 | 18.8 | 0.564 | 0.2679 | 1.4 |
| 85 | 10.74 | 18.7 | 0.516 | 0.2736 | 1.2 |
| 86 | 10.86 | 18.6 | 0.454 | 0.2727 | 0.9 |
| 87 | 11.02 | 18.4 | 0.491 | 0.2984 | 1.0 |
| 88 | 11.22 | 18.3 | 0.443 | 0.2879 | 0.8 |
| 89 | 11.35 | 18.2 | 0.497 | 0.2832 | 1.0 |
| 90 | 11.46 | 18.1 | 0.508 | 0.2937 | 1.1 |
| 91 | 11.58 | 18.0 | 0.488 | 0.3132 | 0.9 |
| 92 | 11.70 | 17.9 | 0.493 | 0.3072 | 0.9 |
| 93 | 11.83 | 17.8 | 0.459 | 0.3226 | 0.7 |
| 94 | 11.94 | 17.7 | 0.392 | 0.3186 | 0.6 |
| 95 | 12.10 | 17.5 | 0.438 | 0.3564 | 0.7 |
| 96 | 12.23 | 17.4 | 0.449 | 0.3553 | 0.7 |
| 97 | 12.34 | 17.3 | 0.417 | 0.3573 | 0.5 |
| 98 | 12.46 | 17.2 | 0.424 | 0.3742 | 0.6 |
| 99 | 12.61 | 17.1 | 0.442 | 0.3693 | 0.6 |
| 100 | 12.76 | 17.0 | 0.426 | 0.3541 | 0.5 |
| 101 | 12.89 | 16.8 | 0.404 | 0.3560 | 0.5 |
| 102 | 12.99 | 16.8 | 0.402 | 0.3528 | 0.5 |
| 103 | 13.11 | 16.7 | 0.403 | 0.3627 | 0.5 |
| 104 | 13.24 | 16.5 | 0.367 | 0.3875 | 0.4 |
| 105 | 13.34 | 16.5 | 0.328 | 0.4046 | 0.3 |
| 106 | 13.42 | 16.4 | 0.350 | 0.3946 | 0.4 |
| 107 | 13.58 | 16.2 | 0.435 | 0.3854 | 0.5 |
| 108 | 13.85 | 16.0 | 0.437 | 0.4347 | 0.5 |
| 109 | 14.01 | 15.9 | 0.484 | 0.4400 | 0.6 |
| 110 | 14.15 | 15.7 | 0.609 | 0.4414 | 0.8 |
| 111 | 14.40 | 15.5 | 0.530 | 0.4466 | 0.6 |
| 112 | 14.67 | 15.3 | 0.355 | 0.4589 | 0.3 |
| 113 | 15.13 | 14.9 | 0.278 | 0.4995 | 0.2 |
| 114 | 15.41 | 14.6 | 0.458 | 0.4011 | 0.6 |
| 115 | 16.41 | 13.8 | 0.535 | 0.3650 | 1.1 |
| 116 | 16.62 | 13.6 | 0.568 | 0.4202 | 0.7 |
| 117 | 16.80 | 13.4 | 0.410 | 0.4238 | 0.4 |
| 118 | 17.35 | 13.0 | 0.387 | 0.4053 | 0.3 |
| 119 | 21.04 | 10.0 | 0.267 | 0.2957 | 0.2 |
| 120 | 21.19 | 9.8 | 0.332 | 0.2955 | 0.3 |
| 121 | 21.36 | 9.7 | 0.505 | 0.2930 | 0.6 |
| 122 | 21.64 | 9.5 | 0.515 | 0.2855 | 0.6 |
| 123 | 21.84 | 9.4 | 0.563 | 0.2839 | 0.7 |
| 124 | 22.05 | 9.2 | 0.539 | 0.2849 | 0.6 |
| 125 | 22.22 | 9.1 | 0.602 | 0.2891 | 0.7 |
| 126 | 22.40 | 9.0 | 0.650 | 0.2868 | 1.2 |
| 127 | 22.55 | 8.8 | 0.614 | 0.2942 | 0.7 |
| 128 | 22.67 | 8.8 | 0.633 | 0.2760 | 0.9 |
| 129 | 22.81 | 8.7 | 0.608 | 0.2748 | 0.8 |
| 130 | 22.96 | 8.6 | 0.653 | 0.2697 | 0.9 |
| 131 | 23.15 | 8.4 | 0.522 | 0.2915 | 0.5 |
| 132 | 23.34 | 8.3 | 0.677 | 0.3126 | 0.8 |
| 133 | 23.52 | 8.2 | 0.669 | 0.3057 | 0.8 |
| 134 | 23.78 | 8.0 | 0.768 | 0.2919 | 1.2 |
| 135 | 24.07 | 7.8 | 0.809 | 0.2895 | 1.1 |
| 136 | 24.26 | 7.7 | 0.760 | 0.2934 | 1.0 |
| 137 | 24.50 | 7.5 | 0.791 | 0.3131 | 1.1 |
| 138 | 24.78 | 7.4 | 0.905 | 0.3285 | 1.3 |
| 139 | 25.00 | 7.2 | 0.806 | 0.3295 | 1.2 |
| 140 | 25.17 | 7.1 | 0.491 | 0.3367 | 0.6 |
| 141 | 25.29 | 7.0 | 0.349 | 0.3758 | 0.2 |
| 142 | 25.39 | 7.0 | 0.410 | 0.3771 | 0.2 |
| 143 | 25.65 | 6.8 | 0.660 | 0.3696 | 0.6 |
| 144 | 25.80 | 6.7 | 0.757 | 0.3653 | 0.8 |
| 145 | 26.29 | 6.4 | 0.936 | 0.3412 | 1.1 |
| 146 | 26.61 | 6.3 | 1.088 | 0.3458 | 1.4 |
| 147 | 27.08 | 6.0 | 0.715 | 0.3197 | 0.6 |
| 148 | 27.67 | 5.7 | 0.806 | 0.1564 | 1.4 |
| 149 | 28.41 | 5.3 | 0.529 | 0.1250 | 0.8 |
| 150 | 28.96 | 5.1 | 0.365 | 0.1847 | 0.2 |

The heat capacity comes to 2.64 MJ/(m³ K), and the last column to 0.986 W/(m K). The mean mode moves at 0.57 km/s and has a width of 0.24 THz, against a mean spacing between branches of 29.13/150 = 0.19 THz. Weighted by the particle conductivity, the median speed is 2.93 km/s, the median lifetime 5.0 ps and the median mean free path 16 nm.

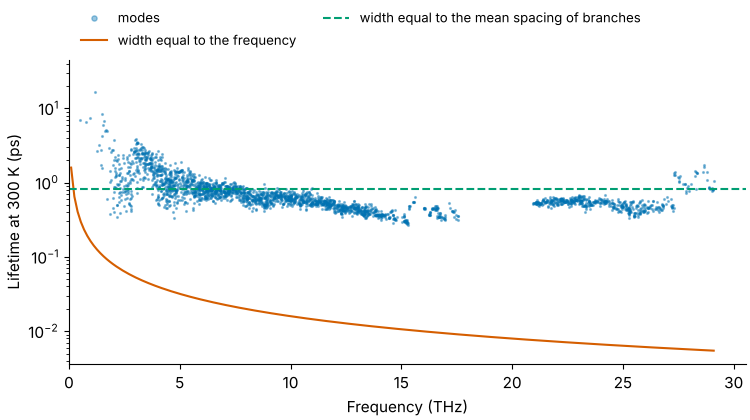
The lifetimes at 300 K of 2,500 modes of S3, picked at random from the mesh's distinct wave vectors. Modes below the dashed line overlap their neighbours, as do some above it where branches crowd. Below the solid line a mode would hardly oscillate, and none of those drawn lies there.

#### The conductivity

Conductivities are in W/(m K). x, y and z are the Cartesian axes in which the conventional cell's unit vectors are a = (1.000, 0.000, 0.000), b = (0.375, 0.927, 0.000), c = (0.043, 0.053, 0.998).

| T (K) | xx | yy | zz | yz | xz | xy | Mean as particles | Mean between branches | Mean in total | Width ÷ frequency, capped at 100%, mean by heat capacity |
| --- | --- | --- | --- | --- | --- | --- | --- | --- | --- | --- |
| 50 | 10.453 | 11.502 | 11.615 | 0.988 | 0.073 | 1.987 | 11.146 | 0.044 | 11.190 | 0.4% |
| 100 | 3.696 | 3.854 | 3.826 | 0.354 | 0.033 | 0.558 | 3.535 | 0.256 | 3.792 | 1.0% |
| 150 | 2.476 | 2.602 | 2.572 | 0.237 | 0.018 | 0.345 | 2.093 | 0.457 | 2.550 | 1.6% |
| 200 | 2.031 | 2.149 | 2.136 | 0.192 | 0.011 | 0.269 | 1.505 | 0.600 | 2.105 | 2.1% |
| 300 | 1.688 | 1.782 | 1.810 | 0.152 | 0.004 | 0.208 | 0.986 | 0.774 | 1.760 | 3.1% |
| 400 | 1.544 | 1.616 | 1.677 | 0.133 | 0.000 | 0.179 | 0.743 | 0.869 | 1.612 | 4.1% |
| 500 | 1.460 | 1.513 | 1.599 | 0.120 | −0.003 | 0.160 | 0.599 | 0.925 | 1.524 | 5.0% |
| 600 | 1.401 | 1.441 | 1.543 | 0.110 | −0.005 | 0.147 | 0.502 | 0.959 | 1.461 | 6.0% |
| 750 | 1.337 | 1.362 | 1.481 | 0.099 | −0.008 | 0.132 | 0.404 | 0.989 | 1.393 | 7.4% |
| 900 | 1.292 | 1.305 | 1.433 | 0.091 | −0.010 | 0.120 | 0.338 | 1.005 | 1.343 | 8.8% |

At 300 K the principal values are 1.49, 1.76 and 2.02, and the terms between branches give 44% of the mean. From 300 to 600 K the mean goes as T to the power −0.27, where particles with a classical heat capacity would give −1. The value at 50 K hangs on few modes, and is the least sure.

With the heat capacity C, the mean conductivity gives the diffusivity κ/C, which sets how fast a change of temperature spreads, and the effusivity √(κC), which sets how much heat a surface takes up.

| T (K) | κ (W/(m K)) | C (MJ/(m³ K)) | Diffusivity (mm²/s) | Effusivity (W √s/(m² K)) |
| --- | --- | --- | --- | --- |
| 100 | 3.79 | 1.12 | 3.39 | 2060 |
| 300 | 1.76 | 2.64 | 0.668 | 2150 |
| 600 | 1.46 | 3.24 | 0.451 | 2180 |

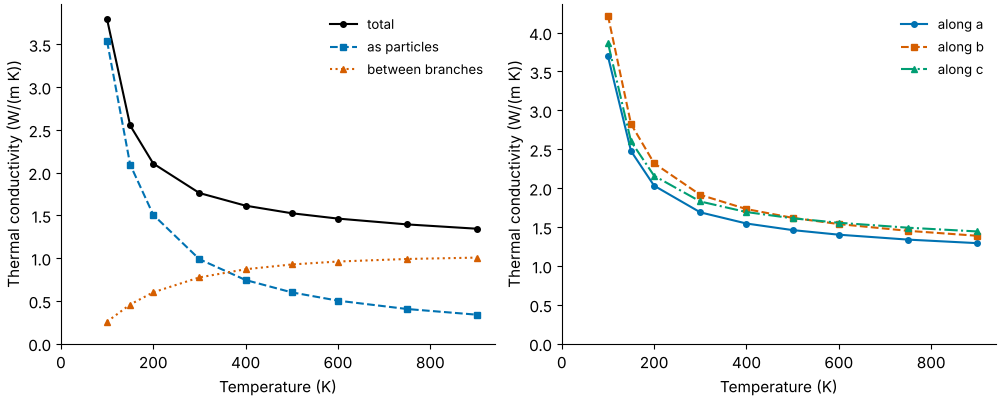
The lattice's thermal conductivity of S3, from the first run (on a mesh, with Lorentzian lines), as the mean over directions with its two parts (left), and in total along the conventional cell's axes (right).

#### Which phonons carry it

| Frequency (THz) | Particle conductivity at 300 K (mW/(m K)) |
| --- | --- |
| 0.00 to 1.46 | 431.4 |
| 1.46 to 2.91 | 287.3 |
| 2.91 to 4.37 | 122.8 |
| 4.37 to 5.83 | 33.6 |
| 5.83 to 7.28 | 25.8 |
| 7.28 to 8.74 | 19.6 |
| 8.74 to 10.20 | 15.0 |
| 10.20 to 11.65 | 10.5 |
| 11.65 to 13.11 | 7.2 |
| 13.11 to 14.57 | 4.3 |
| 14.57 to 16.02 | 1.1 |
| 16.02 to 17.48 | 2.5 |
| 17.48 to 18.94 | 0.1 |
| 18.94 to 20.39 | 0.0 |
| 20.39 to 21.85 | 2.0 |
| 21.85 to 23.31 | 6.9 |
| 23.31 to 24.76 | 6.8 |
| 24.76 to 26.22 | 4.2 |
| 26.22 to 27.68 | 3.4 |
| 27.68 to 29.13 | 1.7 |

| Mean free path up to (nm) | Share of the particle conductivity |
| --- | --- |
| 0.24 | 1.3% |
| 0.48 | 7.5% |
| 0.96 | 16.0% |
| 1.9 | 23.0% |
| 3.9 | 33.1% |
| 7.7 | 42.0% |
| 15 | 48.9% |
| 31 | 64.5% |
| 62 | 77.8% |

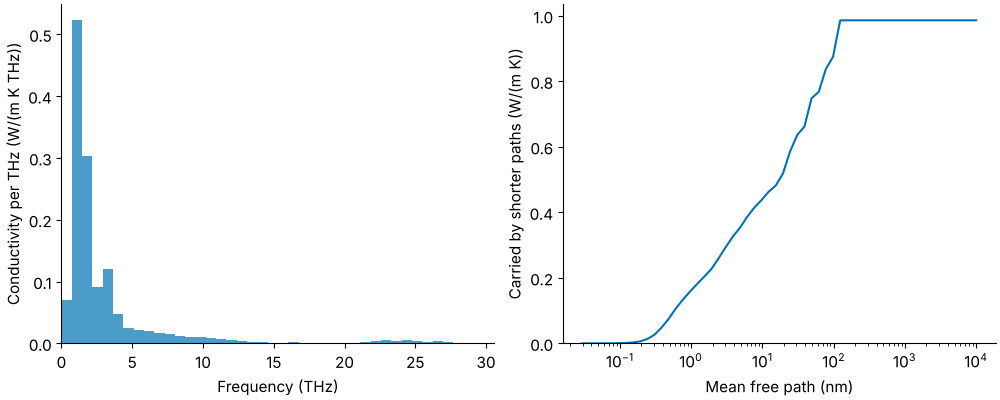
Which phonons of S3 carry the particle part of the conductivity at 300 K, by frequency (left) and accumulated over mean free path (right). Half of it comes from under 1.6 THz, and half from paths shorter than 16 nm.

Walls a distance L apart add a rate of about v/L to each mode. This is the mean conductivity with them, taking the terms between branches as unchanged, beside that of an isotopically pure crystal.

| T (K) | Large crystal | L = 10 nm | L = 30 nm | L = 100 nm | L = 1,000 nm | No isotopes |
| --- | --- | --- | --- | --- | --- | --- |
| 100 | 3.79 | 1.03 | 1.52 | 2.19 | 3.36 | 3.81 |
| 300 | 1.76 | 1.25 | 1.41 | 1.57 | 1.73 | 1.76 |
| 600 | 1.46 | 1.27 | 1.34 | 1.41 | 1.45 | 1.46 |

#### Convergence

At 300 K, as means over directions in W/(m K):

| Run | Wave vectors | Range of the constants (Å) | As particles | Between branches | Total |
| --- | --- | --- | --- | --- | --- |
| Main | 144 | 4.91 | 0.986 | 0.774 | 1.760 |
| Coarser mesh | 30 | 4.91 | 0.719 | 0.779 | 1.497 |
| Coarser mesh and shorter range | 30 | 4.03 | 0.695 | 0.782 | 1.477 |

The runs' differences give an error bar on the mean at 300 K. Where the finer mesh gives more, what a mesh misses is taken to go as its spacing.

| Source | Arithmetic | Change (W/(m K)) |
| --- | --- | --- |
| Mesh, carried on to an endless one | (1.760 − 1.497)/(∛(144/30) − 1) | 0.383 |
| Range of the constants | 1.477 − 1.497 | −0.020 |

The root of the sum of their squares is 0.384 W/(m K).

A finite mesh misses the longest sound waves, and relaxation times treat collisions that keep the crystal momentum as if they resisted the flow. Both tend to make the value too low, and leaving out four-phonon scattering and defects makes it too high.

### The polymorph's values

At 300 K the mean is 1.8 ± 0.4 W/(m K). That bar is the mean's alone, and covers the mesh and the range of the third-order constants, but those constants weren't tested against DFT for S3. It doesn't cover the harmonic supercell's size, four-phonon scattering, the shift of frequencies with temperature or defects, which may matter more.

At 300 K S3 conducts 1.69, 1.91 and 1.83 W/(m K) along its conventional axes a, b and c. Half of its particle part comes from mean free paths under 16 nm, and grains of 30 nm would bring the mean down to 1.41 W/(m K).

Along the cell's longest repeat S3 conducts 1.81 W/(m K) at 300 K on the main mesh, and 1.15 on the coarser one. The main mesh is fine along that line and coarse across it, which can overstate the sound waves that run that way. So that value and the anisotropy aren't converged. In S3 a coarser mesh changes the value at 300 K by −15%, so it isn't converged to better than that. The potential has no spins, so magnetic order, its heat capacity and its coupling to the lattice are left out. For Cu in S3 45% of the rms force isn't harmonic at 300 K, so that element's motion is rough from there. No separate long-range electric term is added to the phonons, so the splitting of longitudinal from transverse optical modes is missing at Γ and rough near it. The values are for a perfect crystal, and assume that the phase survives at each temperature.

## Inelastic neutron scattering of polymorph S3

The phonons here are calculated in the learned interatomic potential that was used for the structure search.

A neutron that creates a phonon loses that phonon's energy, so the scattering at each momentum transfer Q maps the spectrum. For one mode of angular frequency ω and eigenvector e, the strength is |Σ b·exp(−Q·U·Q/2)·(Q·e)/√m|²·(n + 1)·ħ/(2ω). Σ runs over the primitive cell's N atoms, b is the natural element's coherent scattering length in pymatgen's table, U the atom's mean square displacement, m its mass and n the mode's occupation. The dynamical matrix is taken at Q with the atoms' positions in its phases, so e already holds the phase factor through which the atoms interfere. S(Q, E) is the sum of the strengths in an energy bin, averaged over the directions of Q, and divided by N and by the bin's width. Modes under 0.1 THz are left out.

### Polymorph S3

The phonons are the learned potential's, from a supercell of 3500 atoms. In each of 40 shells of Q, 0.25 1/Å thick, 100 vectors were drawn at random. The table gives S(Q, E) in thousandths of fm² per meV and atom, averaged over ranges of Q in 1/Å. Empty rows are skipped. Below the optical modes the scattering comes from few of the vectors, and is the least sure. Warming fills the low modes, but its thermal factor also weakens every one-phonon line, so the warm spectrum can lie under the cold one at high energies.

| Energy (meV) | 20 K, Q 0 to 2 | 20 K, Q 2 to 4 | 20 K, Q 4 to 6 | 20 K, Q 6 to 8 | 20 K, Q 8 to 10 | 300 K, Q 2 to 10 |
| --- | --- | --- | --- | --- | --- | --- |
| 0.0 to 2.6 | 0.0 | 0.5 | 2.3 | 3.4 | 2.9 | 18.0 |
| 2.6 to 5.2 | 0.2 | 3.0 | 6.9 | 15.2 | 23.4 | 56.9 |
| 5.2 to 7.8 | 0.6 | 7.5 | 20.6 | 43.1 | 66.6 | 110.0 |
| 7.8 to 10.4 | 2.0 | 18.6 | 49.7 | 91.1 | 135.8 | 173.2 |
| 10.4 to 13.0 | 2.1 | 20.5 | 48.0 | 90.7 | 141.1 | 148.0 |
| 13.0 to 15.7 | 1.7 | 22.8 | 57.5 | 113.2 | 157.1 | 153.6 |
| 15.7 to 18.3 | 1.7 | 26.2 | 63.1 | 118.8 | 174.2 | 149.2 |
| 18.3 to 20.9 | 1.6 | 22.4 | 51.4 | 100.6 | 146.9 | 113.0 |
| 20.9 to 23.5 | 1.4 | 18.0 | 47.8 | 85.2 | 131.3 | 92.1 |
| 23.5 to 26.1 | 1.3 | 18.2 | 49.1 | 83.2 | 121.9 | 83.5 |
| 26.1 to 28.7 | 1.5 | 17.3 | 44.0 | 78.8 | 121.5 | 75.3 |
| 28.7 to 31.3 | 1.4 | 15.7 | 39.8 | 71.6 | 102.4 | 63.5 |
| 31.3 to 33.9 | 1.0 | 11.9 | 31.3 | 53.9 | 80.9 | 47.5 |
| 33.9 to 36.5 | 1.0 | 10.9 | 28.0 | 51.6 | 76.8 | 43.0 |
| 36.5 to 39.1 | 1.3 | 11.6 | 30.2 | 53.7 | 80.8 | 43.9 |
| 39.1 to 41.8 | 1.2 | 9.2 | 24.2 | 39.9 | 64.4 | 33.2 |
| 41.8 to 44.4 | 1.2 | 8.3 | 20.5 | 38.2 | 53.6 | 28.6 |
| 44.4 to 47.0 | 1.4 | 8.1 | 21.3 | 38.7 | 53.1 | 28.0 |
| 47.0 to 49.6 | 1.9 | 10.0 | 24.9 | 46.3 | 65.6 | 33.7 |
| 49.6 to 52.2 | 1.8 | 9.0 | 22.9 | 41.8 | 58.9 | 30.2 |
| 52.2 to 54.8 | 2.0 | 8.5 | 22.5 | 39.2 | 57.9 | 29.0 |
| 54.8 to 57.4 | 1.7 | 6.1 | 17.7 | 32.4 | 47.9 | 23.2 |
| 57.4 to 60.0 | 1.2 | 4.7 | 12.9 | 21.8 | 33.5 | 16.1 |
| 60.0 to 62.6 | 0.6 | 2.8 | 6.8 | 11.7 | 18.0 | 8.6 |
| 62.6 to 65.2 | 0.5 | 2.0 | 5.5 | 8.7 | 13.4 | 6.4 |
| 65.2 to 67.9 | 0.2 | 0.8 | 2.1 | 3.4 | 6.3 | 2.7 |
| 67.9 to 70.5 | 0.8 | 3.1 | 8.5 | 15.3 | 23.6 | 11.0 |
| 70.5 to 73.1 | 0.3 | 1.3 | 3.7 | 5.9 | 10.9 | 4.7 |
| 86.1 to 88.7 | 0.2 | 2.3 | 6.1 | 11.1 | 17.0 | 7.6 |
| 88.7 to 91.3 | 0.2 | 2.2 | 5.9 | 10.3 | 17.1 | 7.3 |
| 91.3 to 94.0 | 0.2 | 3.0 | 7.6 | 13.5 | 20.7 | 9.3 |
| 94.0 to 96.6 | 0.4 | 3.0 | 7.7 | 14.1 | 21.1 | 9.5 |
| 96.6 to 99.2 | 0.4 | 2.0 | 5.3 | 9.6 | 13.9 | 6.4 |
| 99.2 to 101.8 | 0.5 | 2.3 | 6.1 | 11.0 | 16.8 | 7.4 |
| 101.8 to 104.4 | 0.6 | 2.6 | 6.7 | 11.5 | 16.6 | 7.7 |
| 104.4 to 107.0 | 0.8 | 3.0 | 7.3 | 14.7 | 21.4 | 9.4 |
| 107.0 to 109.6 | 0.3 | 1.1 | 2.7 | 5.2 | 7.3 | 3.3 |
| 109.6 to 112.2 | 0.2 | 1.1 | 3.1 | 5.3 | 8.3 | 3.5 |
| 112.2 to 114.8 | 0.1 | 0.8 | 1.8 | 3.3 | 4.9 | 2.1 |
| 114.8 to 117.4 | 0.1 | 0.5 | 1.4 | 2.5 | 3.7 | 1.5 |
| 117.4 to 120.0 | 0.2 | 0.9 | 2.1 | 3.7 | 5.1 | 2.2 |
| 120.0 to 122.7 | 0.0 | 0.2 | 0.6 | 0.9 | 1.5 | 0.6 |

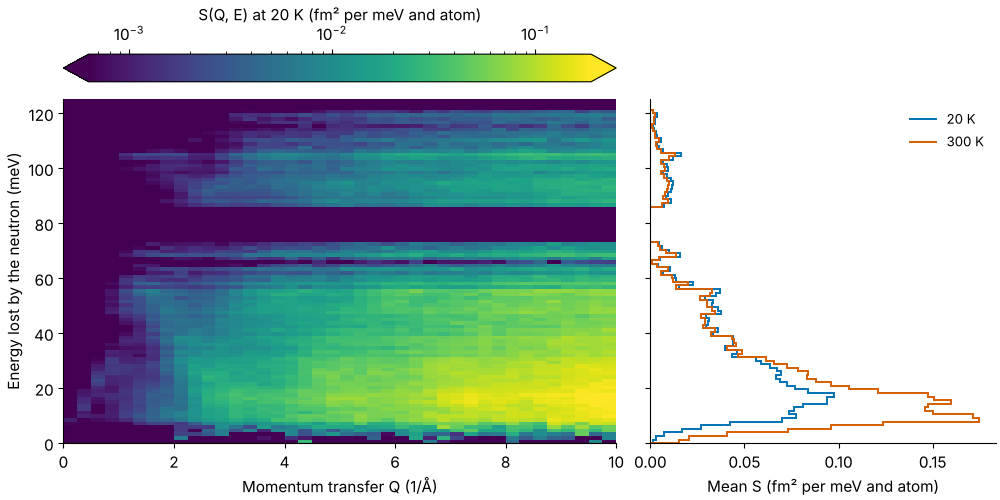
The coherent one-phonon scattering by a powder of S3 at 20 K (left, on a logarithmic scale), and its mean over Q from 2 to 10 1/Å at two temperatures (right). The speckle comes from sampling 100 vectors in each shell of Q.

These are the peaks of the mean spectrum at 20 K. A peak is a bin, 1.30 meV wide, that stands over three combined standard errors above the dip between it and any higher one. The search starts after the first bin that lies wholly above 0.1 THz, and at most the ten highest are listed.

| Energy (meV) | THz | S (fm² per meV and atom) | Standard error of S over ten batches of directions |
| --- | --- | --- | --- |
| 17.6 | 4.26 | 0.0974 | ±0.0016 |
| 35.9 | 8.68 | 0.0442 | ±0.0008 |
| 47.6 | 11.52 | 0.0376 | ±0.0007 |
| 55.5 | 13.41 | 0.0369 | ±0.0005 |
| 58.1 | 14.04 | 0.0227 | ±0.0004 |
| 63.3 | 15.30 | 0.0107 | ±0.0005 |
| 68.5 | 16.56 | 0.0155 | ±0.0003 |
| 88.1 | 21.30 | 0.0110 | ±0.0002 |
| 94.6 | 22.87 | 0.0121 | ±0.0002 |
| 105.0 | 25.40 | 0.0162 | ±0.0003 |

### Limits

As a test, six supercells were drawn from the harmonic phonons' own distribution of displacements, with zero-point motion. This is the rms force that the harmonic constants miss in them, as a share of the whole, at the first of 100, 300 and 600 K where it passes 40%. The test's supercell is smaller than the phonons', and has harmonic constants of its own. A large share need not shift an element's mean frequency much.

| T (K) | All atoms of S3 | O | V | Cu | Y |
| --- | --- | --- | --- | --- | --- |
| 300 | 25% | 24% | 19% | 45% | 23% |

The bars cover the sampling alone. Incoherent scattering, absorption, scattering by several phonons and the modes' widths are left out, as is which Q and E an instrument can reach. For Cu in S3 45% of the rms force isn't harmonic at 300 K, so that element's motion is rough from there. No separate long-range electric term is added to the phonons, so the splitting of longitudinal from transverse optical modes is missing at Γ and rough near it. The potential has no spins, and magnetic scattering is left out.

## Powder patterns and thermal motion of polymorph S3

DFT here is VASP in r²SCAN+rVV10.

The phonons here are calculated in the learned interatomic potential that was used for the structure search.

A powder pattern is how a laboratory would recognise the phase. The lines' places follow from the cell by Bragg's law, λ = 2d sin θ, and their strengths from the structure factor F = Σ f·exp(−2π² g·U·g)·exp(2πi g·r), summed over the atoms. Here g is the reciprocal vector of length 1/d, r an atom's place, U its tensor of mean square displacements, and f its scattering strength. For X-rays f starts at the atomic number and falls with sin θ/λ, and for neutrons it's a fixed length, which doesn't grow with the atomic number. Both come from standard tables for neutral, natural atoms. The wavelength is set to λ = 1.5406 Å (copper Kα₁) throughout.

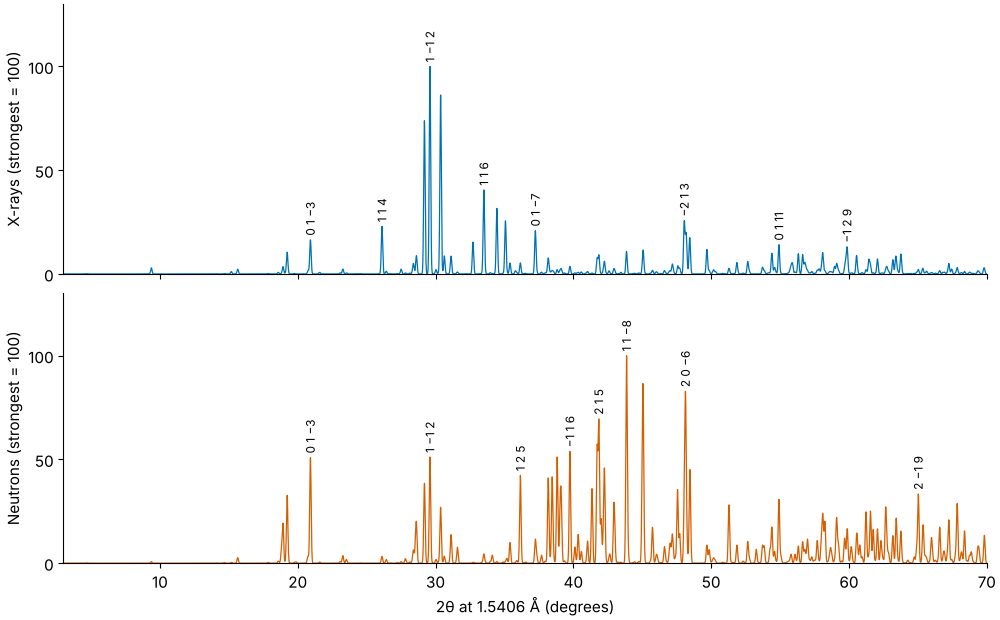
The calculated powder pattern of S3, for X-rays (top) and neutrons (bottom). Lines are given a full width of 0.12°, and some strong peaks are labelled, in the conventional cell of S3, by the reflection that adds the most at their top.

### Polymorph S3

DFT's static cell, in P1, has a = 5.121, b = 6.492 and c = 18.838 Å, with α = 86.6°, β = 87.9° and γ = 68.0°. The thermal strain comes from the learned potential's phonons in twelve strained cells. To first order it is the elastic compliance times Σ E·γ/V, where E is a mode's energy with its zero-point part, γ its Grüneisen tensor and V the volume. At 300 K that gives 0.40%, 0.28% and 0.22% along a, b and c. The cell then has a = 5.141, b = 6.510 and c = 18.879 Å, with α = 86.6°, β = 88.1° and γ = 68.1°, which is 1.0% larger in volume. The fractional coordinates are left as DFT's.

#### Thermal motion

An atom of mass m has U = Σ E·e·e*/(m·ω²), averaged over the mesh's wave vectors and summed over the branches, where E is a mode's energy with its zero-point part and e the atom's part of its eigenvector. These come from the learned potential's harmonic phonons, on a mesh of 12×10×2. A finite mesh misses a little of the longest waves' motion. At 300 K the distinct sites have the following, in Å², with B = 8π²U for the mean.

| Element and Wyckoff letter | x | y | z | Least U | Middle | Greatest | Mean U | B |
| --- | --- | --- | --- | --- | --- | --- | --- | --- |
| O a | 0.8065 | 0.5672 | 0.6065 | 0.0048 | 0.0074 | 0.0120 | 0.0081 | 0.64 |
| O a | 0.7776 | 0.0014 | 0.5630 | 0.0052 | 0.0062 | 0.0104 | 0.0073 | 0.57 |
| O a | 0.1517 | 0.7556 | 0.6761 | 0.0052 | 0.0062 | 0.0102 | 0.0072 | 0.57 |
| O a | 0.0197 | 0.2184 | 0.7098 | 0.0056 | 0.0068 | 0.0098 | 0.0074 | 0.58 |
| O a | 0.2763 | 0.3873 | 0.9229 | 0.0053 | 0.0062 | 0.0148 | 0.0088 | 0.69 |
| O a | 0.7285 | 0.4943 | 0.9370 | 0.0054 | 0.0057 | 0.0097 | 0.0069 | 0.55 |
| O a | 0.4805 | 0.3321 | 0.6462 | 0.0049 | 0.0070 | 0.0104 | 0.0075 | 0.59 |
| O a | 0.2384 | 0.6350 | 0.5319 | 0.0058 | 0.0099 | 0.0170 | 0.0109 | 0.86 |
| O a | 0.3560 | 0.7348 | 0.8234 | 0.0053 | 0.0063 | 0.0101 | 0.0072 | 0.57 |
| O a | 0.4818 | 0.2754 | 0.7887 | 0.0056 | 0.0069 | 0.0097 | 0.0074 | 0.58 |
| O a | 0.2375 | 0.0943 | 0.5774 | 0.0052 | 0.0061 | 0.0150 | 0.0088 | 0.69 |
| O a | 0.7645 | 0.3648 | 0.4682 | 0.0057 | 0.0099 | 0.0174 | 0.0110 | 0.87 |
| O a | 0.9273 | 0.5847 | 0.7980 | 0.0049 | 0.0061 | 0.0102 | 0.0071 | 0.56 |
| O a | 0.5766 | 0.9094 | 0.7027 | 0.0049 | 0.0060 | 0.0099 | 0.0069 | 0.55 |
| O a | 0.6927 | 0.9311 | 0.8927 | 0.0048 | 0.0074 | 0.0116 | 0.0079 | 0.62 |
| O a | 0.0220 | 0.1623 | 0.8526 | 0.0049 | 0.0070 | 0.0105 | 0.0075 | 0.59 |
| O a | 0.3204 | 0.0854 | 0.1092 | 0.0073 | 0.0097 | 0.0123 | 0.0098 | 0.77 |
| O a | 0.2928 | 0.5014 | 0.0603 | 0.0056 | 0.0075 | 0.0086 | 0.0073 | 0.57 |
| O a | 0.6496 | 0.2684 | 0.1778 | 0.0054 | 0.0062 | 0.0107 | 0.0074 | 0.59 |
| O a | 0.5015 | 0.7221 | 0.2092 | 0.0049 | 0.0064 | 0.0106 | 0.0073 | 0.58 |
| O a | 0.7695 | 0.9012 | 0.4231 | 0.0051 | 0.0059 | 0.0142 | 0.0084 | 0.66 |
| O a | 0.2265 | 0.9989 | 0.4368 | 0.0052 | 0.0062 | 0.0104 | 0.0073 | 0.57 |
| O a | 0.9535 | 0.8435 | 0.1461 | 0.0053 | 0.0057 | 0.0110 | 0.0073 | 0.58 |
| O a | 0.7776 | 0.1243 | 0.0331 | 0.0054 | 0.0062 | 0.0156 | 0.0091 | 0.72 |
| O a | 0.8499 | 0.2410 | 0.3248 | 0.0054 | 0.0066 | 0.0102 | 0.0074 | 0.58 |
| O a | 0.9781 | 0.7850 | 0.2893 | 0.0055 | 0.0069 | 0.0096 | 0.0073 | 0.58 |
| O a | 0.7564 | 0.5756 | 0.0785 | 0.0054 | 0.0074 | 0.0183 | 0.0104 | 0.82 |
| O a | 0.2559 | 0.8621 | 0.9642 | 0.0048 | 0.0100 | 0.0188 | 0.0112 | 0.88 |
| O a | 0.4232 | 0.0897 | 0.2974 | 0.0050 | 0.0060 | 0.0099 | 0.0070 | 0.55 |
| O a | 0.0660 | 0.4205 | 0.2058 | 0.0052 | 0.0061 | 0.0107 | 0.0073 | 0.58 |
| O a | 0.1923 | 0.4355 | 0.3929 | 0.0048 | 0.0074 | 0.0116 | 0.0079 | 0.63 |
| O a | 0.5236 | 0.6669 | 0.3536 | 0.0050 | 0.0071 | 0.0102 | 0.0074 | 0.58 |
| V a | 0.5033 | 0.7565 | 0.9027 | 0.0037 | 0.0043 | 0.0051 | 0.0044 | 0.35 |
| V a | 0.0031 | 0.7373 | 0.5961 | 0.0038 | 0.0044 | 0.0059 | 0.0047 | 0.37 |
| V a | 0.1760 | 0.3544 | 0.8394 | 0.0039 | 0.0041 | 0.0047 | 0.0042 | 0.33 |
| V a | 0.3280 | 0.1371 | 0.6596 | 0.0039 | 0.0041 | 0.0046 | 0.0042 | 0.33 |
| V a | 0.9992 | 0.2628 | 0.4036 | 0.0039 | 0.0044 | 0.0060 | 0.0048 | 0.38 |
| V a | 0.5164 | 0.2445 | 0.0968 | 0.0036 | 0.0047 | 0.0064 | 0.0049 | 0.39 |
| V a | 0.6733 | 0.8632 | 0.3402 | 0.0039 | 0.0041 | 0.0046 | 0.0042 | 0.33 |
| V a | 0.8131 | 0.6381 | 0.1604 | 0.0037 | 0.0043 | 0.0050 | 0.0043 | 0.34 |
| Cu a | 0.7149 | 0.2024 | 0.9277 | 0.0047 | 0.0064 | 0.0137 | 0.0083 | 0.66 |
| Cu a | 0.5027 | 0.9979 | 0.5000 | 0.0040 | 0.0053 | 0.0102 | 0.0065 | 0.51 |
| Cu a | 0.7617 | 0.3052 | 0.5695 | 0.0047 | 0.0060 | 0.0181 | 0.0096 | 0.76 |
| Cu a | 0.2266 | 0.7017 | 0.4286 | 0.0047 | 0.0061 | 0.0135 | 0.0081 | 0.64 |
| Cu a | 0.0138 | 0.4791 | 0.0013 | 0.0043 | 0.0056 | 0.0102 | 0.0067 | 0.53 |
| Cu a | 0.1164 | 0.8470 | 0.0554 | 0.0042 | 0.0068 | 0.0156 | 0.0088 | 0.70 |
| Y a | 0.6002 | 0.5489 | 0.7201 | 0.0039 | 0.0048 | 0.0050 | 0.0046 | 0.36 |
| Y a | 0.9064 | 0.9446 | 0.7782 | 0.0039 | 0.0048 | 0.0049 | 0.0046 | 0.36 |
| Y a | 0.1008 | 0.0539 | 0.2196 | 0.0041 | 0.0045 | 0.0054 | 0.0046 | 0.37 |
| Y a | 0.4004 | 0.4516 | 0.2795 | 0.0039 | 0.0048 | 0.0050 | 0.0046 | 0.36 |

| T (K) | Mean U of O | Mean U of V | Mean U of Cu | Mean U of Y |
| --- | --- | --- | --- | --- |
| 0 | 0.0034 | 0.0014 | 0.0019 | 0.0013 |
| 100 | 0.0041 | 0.0020 | 0.0032 | 0.0019 |
| 200 | 0.0059 | 0.0032 | 0.0055 | 0.0032 |
| 300 | 0.0080 | 0.0045 | 0.0080 | 0.0046 |
| 400 | 0.0103 | 0.0058 | 0.0106 | 0.0060 |
| 600 | 0.0150 | 0.0086 | 0.0157 | 0.0090 |
| 900 | 0.0221 | 0.0127 | 0.0235 | 0.0134 |

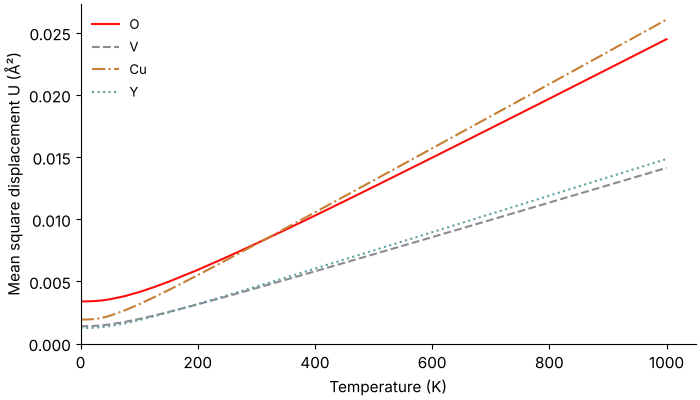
The harmonic mean square displacement along one direction in S3, averaged over directions and over each element's atoms. What remains at 0 K is zero-point motion.

#### The strongest X-ray line, worked through

For 1 −1 2, d = 3.0160 Å, so 2θ = 29.60° and sin θ/λ = 0.1658 per Å. Each element's sum is over its atoms in the calculated cell of 50, and holds their phases and thermal factors.

| Element | f (electrons) | Sum, real part | Imaginary part |
| --- | --- | --- | --- |
| O | 6.21 | −2.555 | −0.035 |
| V | 18.12 | −7.770 | −0.095 |
| Cu | 24.78 | −4.826 | 1.242 |
| Y | 32.15 | −3.947 | −0.022 |

Adding f times each sum gives |F| = 404.1 electrons. The line's strength is |F|² times the number of equivalent reflections, 2, times the Lorentz and polarisation factor (1 + cos²2θ)/(sin²θ·cos θ) = 27.8. Neutrons have the same form without the factor 1 + cos²2θ.

#### Lines

From 2θ = 3.1° to 70°, 212 distinct reflections reach 1% of the strongest for X-rays or for neutrons. These are the 150 strongest. Reflections that overlap are listed apart.

| h k l | d (Å) | 2θ (°) | Equivalents | X-ray F (electrons) | X-ray strength (strongest = 100) | Neutron F (fm) | Neutron strength (strongest = 100) |
| --- | --- | --- | --- | --- | --- | --- | --- |
| 0 0 2 | 9.4218 | 9.38 | 2 | 21.3 | 3.0 | 3.2 | 0.8 |
| 0 1 −1 | 5.6600 | 15.64 | 2 | 31.7 | 2.3 | 10.2 | 2.8 |
| 0 0 4 | 4.7109 | 18.82 | 2 | 9.0 | 0.1 | 18.2 | 6.1 |
| 1 1 0 | 4.6845 | 18.93 | 2 | 47.7 | 3.6 | 32.6 | 19.5 |
| 1 0 −1 | 4.6110 | 19.23 | 2 | 81.9 | 10.1 | 43.7 | 33.9 |
| 0 1 −3 | 4.2426 | 20.92 | 2 | 112.9 | 16.2 | 59.4 | 53.2 |
| 1 0 3 | 3.8188 | 23.27 | 2 | 48.2 | 2.4 | 17.6 | 3.8 |
| 1 1 4 | 3.4097 | 26.11 | 2 | 169.9 | 23.1 | 18.6 | 3.4 |
| 0 0 6 | 3.1406 | 28.40 | 2 | 85.4 | 4.9 | 27.6 | 6.4 |
| 0 1 −5 | 3.1246 | 28.54 | 2 | 18.1 | 0.2 | 29.2 | 7.1 |
| 1 2 1 | 3.1172 | 28.61 | 2 | 115.2 | 8.7 | 46.4 | 17.8 |
| 1 2 −1 | 3.0566 | 29.19 | 2 | 342.3 | 73.9 | 69.1 | 38.1 |
| −1 1 2 | 3.0527 | 29.23 | 2 | 28.8 | 0.5 | 20.1 | 3.2 |
| 1 −1 2 | 3.0160 | 29.60 | 2 | 404.1 | 100.0 | 80.2 | 49.9 |
| 0 2 0 | 3.0155 | 29.60 | 2 | 18.8 | 0.2 | 20.3 | 3.2 |
| 1 0 −5 | 2.9410 | 30.37 | 2 | 387.0 | 86.8 | 61.9 | 28.3 |
| 0 2 2 | 2.9159 | 30.64 | 2 | 124.1 | 8.8 | 22.0 | 3.5 |
| 1 2 3 | 2.8710 | 31.13 | 2 | 124.6 | 8.5 | 45.0 | 14.3 |
| 0 2 −2 | 2.8300 | 31.59 | 2 | 34.1 | 0.6 | 33.4 | 7.7 |
| 1 2 −3 | 2.7350 | 32.72 | 2 | 176.6 | 15.4 | 7.8 | 0.4 |
| 1 1 6 | 2.6723 | 33.51 | 2 | 293.0 | 40.2 | 25.4 | 4.0 |
| 1 −1 4 | 2.6257 | 34.12 | 2 | 15.6 | 0.1 | 26.1 | 4.0 |
| 0 2 4 | 2.6013 | 34.45 | 2 | 268.2 | 31.7 | 11.8 | 0.8 |
| 2 1 1 | 2.5565 | 35.07 | 2 | 245.8 | 25.6 | 10.3 | 0.6 |
| 2 1 −1 | 2.5334 | 35.40 | 2 | 112.5 | 5.3 | 43.4 | 10.4 |
| 1 2 5 | 2.4825 | 36.15 | 2 | 73.6 | 2.1 | 65.2 | 22.7 |
| 0 2 −4 | 2.4824 | 36.16 | 2 | 89.8 | 3.2 | 63.9 | 21.8 |
| 0 1 −7 | 2.4124 | 37.24 | 2 | 236.7 | 20.8 | 47.8 | 11.6 |
| 2 1 3 | 2.4061 | 37.34 | 2 | 47.9 | 0.8 | 26.3 | 3.5 |
| 2 0 0 | 2.3845 | 37.69 | 2 | 41.1 | 0.6 | 27.0 | 3.6 |
| 1 0 7 | 2.3555 | 38.18 | 2 | 116.5 | 4.8 | 62.4 | 18.8 |
| 0 0 8 | 2.3555 | 38.18 | 2 | 88.9 | 2.8 | 70.6 | 24.1 |
| 1 2 −5 | 2.3385 | 38.46 | 2 | 42.1 | 0.6 | 94.2 | 42.4 |
| 2 0 2 | 2.3177 | 38.82 | 2 | 78.1 | 2.1 | 107.1 | 53.9 |
| 2 0 −2 | 2.3055 | 39.04 | 2 | 66.5 | 1.5 | 75.4 | 26.4 |
| 2 2 2 | 2.3007 | 39.12 | 2 | 79.2 | 2.1 | 79.1 | 29.0 |
| −1 1 6 | 2.2658 | 39.75 | 2 | 107.0 | 3.7 | 112.2 | 56.7 |
| 2 2 −2 | 2.2464 | 40.11 | 2 | 40.8 | 0.5 | 43.1 | 8.2 |
| 0 2 6 | 2.2334 | 40.35 | 2 | 26.0 | 0.2 | 55.7 | 13.6 |
| 1 −1 6 | 2.2212 | 40.58 | 2 | 42.2 | 0.5 | 34.9 | 5.3 |
| −1 2 1 | 2.1980 | 41.03 | 2 | 63.0 | 1.2 | 51.3 | 11.2 |
| 1 −2 1 | 2.1816 | 41.35 | 2 | 39.6 | 0.5 | 95.0 | 37.9 |
| 1 3 0 | 2.1631 | 41.72 | 2 | 157.4 | 7.2 | 116.9 | 56.4 |
| 2 1 5 | 2.1567 | 41.85 | 2 | 174.0 | 8.7 | 130.3 | 69.7 |
| 1 1 8 | 2.1488 | 42.01 | 2 | 26.6 | 0.2 | 73.5 | 22.0 |
| 2 2 4 | 2.1412 | 42.17 | 2 | 66.6 | 1.3 | 48.9 | 9.7 |
| 2 0 4 | 2.1371 | 42.25 | 2 | 142.5 | 5.7 | 104.4 | 44.0 |
| 2 0 −4 | 2.1180 | 42.65 | 2 | 23.6 | 0.2 | 30.9 | 3.8 |
| 1 2 7 | 2.1048 | 42.94 | 2 | 88.4 | 2.1 | 77.9 | 23.8 |
| −1 2 3 | 2.1017 | 43.00 | 2 | 61.4 | 1.0 | 57.6 | 13.0 |
| 1 1 −8 | 2.0627 | 43.86 | 2 | 205.3 | 10.9 | 162.6 | 100.0 |
| 1 −2 3 | 2.0595 | 43.93 | 2 | 13.0 | 0.0 | 59.1 | 13.2 |
| 1 3 4 | 2.0124 | 45.01 | 2 | 83.7 | 1.7 | 112.8 | 46.0 |
| 0 1 9 | 2.0103 | 45.06 | 2 | 116.9 | 3.3 | 13.9 | 0.7 |
| 0 3 1 | 2.0099 | 45.07 | 2 | 173.1 | 7.3 | 129.3 | 60.3 |
| 1 2 −7 | 1.9820 | 45.74 | 2 | 83.9 | 1.7 | 71.5 | 18.0 |
| −2 1 1 | 1.9704 | 46.03 | 2 | 60.3 | 0.8 | 31.0 | 3.3 |
| 0 1 −9 | 1.9471 | 46.61 | 2 | 79.4 | 1.4 | 47.0 | 7.5 |
| 2 3 1 | 1.9333 | 46.96 | 2 | 61.5 | 0.8 | 29.2 | 2.9 |
| −1 2 5 | 1.9305 | 47.03 | 2 | 66.6 | 1.0 | 50.6 | 8.6 |
| 1 0 9 | 1.9250 | 47.18 | 2 | 129.4 | 3.7 | 60.2 | 12.1 |
| 1 3 −4 | 1.9222 | 47.25 | 2 | 80.8 | 1.4 | 34.3 | 3.9 |
| −1 1 8 | 1.9163 | 47.40 | 2 | 21.1 | 0.1 | 30.0 | 3.0 |
| 2 3 −1 | 1.9104 | 47.56 | 2 | 53.3 | 0.6 | 106.1 | 37.0 |
| 2 0 6 | 1.9094 | 47.58 | 2 | 119.3 | 3.1 | 8.2 | 0.2 |
| 0 2 8 | 1.9045 | 47.72 | 2 | 113.1 | 2.7 | 67.0 | 14.7 |
| −2 1 3 | 1.8923 | 48.04 | 2 | 337.2 | 23.9 | 85.7 | 23.7 |
| 2 0 −6 | 1.8890 | 48.13 | 2 | 175.3 | 6.4 | 150.7 | 73.2 |
| 0 3 −3 | 1.8867 | 48.19 | 2 | 275.0 | 15.8 | 75.5 | 18.3 |
| 2 3 3 | 1.8776 | 48.44 | 2 | 266.8 | 14.7 | 74.8 | 17.9 |
| 1 −2 5 | 1.8766 | 48.47 | 2 | 119.3 | 2.9 | 98.3 | 30.8 |
| 2 2 −6 | 1.8334 | 49.69 | 2 | 236.6 | 10.9 | 49.6 | 7.5 |
| 2 1 −7 | 1.8276 | 49.86 | 2 | 90.5 | 1.6 | 46.2 | 6.5 |
| 1 1 10 | 1.7799 | 51.29 | 2 | 121.8 | 2.7 | 101.0 | 29.5 |
| 2 3 5 | 1.7615 | 51.86 | 2 | 175.4 | 5.4 | 56.1 | 8.9 |
| 0 3 −5 | 1.7370 | 52.65 | 2 | 182.3 | 5.7 | 61.2 | 10.4 |
| 1 1 −10 | 1.7182 | 53.27 | 2 | 19.6 | 0.1 | 50.9 | 7.1 |
| 2 2 8 | 1.7049 | 53.72 | 2 | 140.3 | 3.2 | 56.9 | 8.7 |
| 3 1 0 | 1.7012 | 53.85 | 2 | 98.0 | 1.6 | 55.6 | 8.3 |
| 3 2 1 | 1.6889 | 54.27 | 2 | 14.7 | 0.0 | 47.7 | 6.0 |
| 2 0 8 | 1.6851 | 54.40 | 2 | 251.4 | 10.0 | 82.9 | 18.1 |
| 2 3 −5 | 1.6797 | 54.59 | 2 | 93.5 | 1.4 | 32.7 | 2.8 |
| 0 1 11 | 1.6706 | 54.91 | 2 | 300.1 | 14.0 | 110.6 | 31.7 |
| 2 0 −8 | 1.6665 | 55.06 | 2 | 18.3 | 0.1 | 34.9 | 3.1 |
| 1 −3 0 | 1.6460 | 55.81 | 2 | 149.3 | 3.3 | 39.0 | 3.8 |
| 1 3 8 | 1.6435 | 55.90 | 2 | 175.1 | 4.6 | 2.1 | 0.0 |
| −1 1 10 | 1.6387 | 56.08 | 2 | 75.9 | 0.9 | 41.8 | 4.4 |
| −1 3 2 | 1.6321 | 56.32 | 2 | 257.5 | 9.7 | 58.1 | 8.4 |
| 1 4 1 | 1.6239 | 56.64 | 2 | 253.4 | 9.3 | 65.7 | 10.7 |
| 2 2 −8 | 1.6201 | 56.78 | 2 | 179.5 | 4.6 | 49.4 | 6.0 |
| 1 0 11 | 1.6179 | 56.86 | 2 | 137.5 | 2.7 | 33.6 | 2.8 |
| 2 3 7 | 1.6149 | 56.98 | 2 | 102.3 | 1.5 | 59.7 | 8.7 |
| 3 1 4 | 1.6137 | 57.02 | 2 | 14.2 | 0.0 | 38.8 | 3.7 |
| 1 0 −11 | 1.6065 | 57.30 | 2 | 87.7 | 1.1 | 33.6 | 2.7 |
| 2 1 −9 | 1.5965 | 57.69 | 2 | 112.1 | 1.7 | 68.6 | 11.3 |
| 2 −1 7 | 1.5891 | 57.99 | 2 | 118.0 | 1.9 | 64.8 | 10.0 |
| 3 1 −4 | 1.5867 | 58.09 | 2 | 260.9 | 9.3 | 90.3 | 19.3 |
| 3 0 1 | 1.5855 | 58.13 | 2 | 84.2 | 1.0 | 43.7 | 4.5 |
| 3 0 −1 | 1.5825 | 58.25 | 2 | 98.3 | 1.3 | 91.1 | 19.6 |
| 0 3 −7 | 1.5724 | 58.67 | 2 | 36.6 | 0.2 | 48.8 | 5.6 |
| 3 2 5 | 1.5656 | 58.95 | 2 | 155.9 | 3.2 | 9.9 | 0.2 |
| 0 2 −10 | 1.5623 | 59.08 | 2 | 100.5 | 1.3 | 69.7 | 11.2 |
| 3 3 0 | 1.5615 | 59.12 | 2 | 169.3 | 3.8 | 72.2 | 12.0 |
| 2 4 2 | 1.5586 | 59.24 | 2 | 115.8 | 1.8 | 62.2 | 8.9 |
| 1 4 −3 | 1.5481 | 59.68 | 2 | 79.2 | 0.8 | 71.1 | 11.5 |
| 1 3 −8 | 1.5473 | 59.71 | 2 | 157.3 | 3.2 | 21.7 | 1.1 |
| 3 0 3 | 1.5452 | 59.80 | 2 | 211.4 | 5.7 | 30.2 | 2.1 |
| −1 2 9 | 1.5435 | 59.88 | 2 | 282.3 | 10.2 | 84.0 | 16.0 |
| 3 0 −3 | 1.5370 | 60.16 | 2 | 42.9 | 0.2 | 56.6 | 7.2 |
| 3 3 −2 | 1.5280 | 60.55 | 2 | 229.2 | 6.5 | 66.3 | 9.8 |
| −2 2 4 | 1.5264 | 60.62 | 2 | 90.3 | 1.0 | 53.8 | 6.4 |
| 1 4 5 | 1.5226 | 60.78 | 2 | 10.9 | 0.0 | 63.5 | 8.9 |
| 3 2 −5 | 1.5188 | 60.95 | 2 | 73.9 | 0.7 | 37.8 | 3.2 |
| 3 1 6 | 1.5127 | 61.23 | 2 | 74.7 | 0.7 | 79.1 | 13.7 |
| 2 4 4 | 1.5124 | 61.24 | 2 | 101.8 | 1.3 | 73.3 | 11.8 |
| 2 −2 4 | 1.5080 | 61.44 | 2 | 219.7 | 5.8 | 29.8 | 1.9 |
| 3 3 4 | 1.5053 | 61.56 | 2 | 149.8 | 2.7 | 109.0 | 25.8 |
| 0 4 2 | 1.5009 | 61.76 | 2 | 52.8 | 0.3 | 86.3 | 16.1 |
| 1 −2 9 | 1.4942 | 62.07 | 2 | 247.5 | 7.2 | 89.6 | 17.3 |
| 0 3 9 | 1.4889 | 62.31 | 2 | 45.2 | 0.2 | 71.0 | 10.8 |
| −1 3 6 | 1.4814 | 62.66 | 2 | 124.4 | 1.8 | 112.2 | 26.7 |
| 3 1 −6 | 1.4795 | 62.75 | 2 | 165.2 | 3.1 | 61.5 | 8.0 |
| 0 4 −2 | 1.4770 | 62.87 | 2 | 101.9 | 1.2 | 44.6 | 4.2 |
| 3 0 5 | 1.4706 | 63.18 | 2 | 34.4 | 0.1 | 66.4 | 9.2 |
| 2 0 −10 | 1.4705 | 63.18 | 2 | 242.4 | 6.7 | 44.9 | 4.2 |
| 1 1 −12 | 1.4665 | 63.37 | 2 | 191.5 | 4.1 | 2.0 | 0.0 |
| 1 3 10 | 1.4654 | 63.43 | 2 | 199.8 | 4.5 | 101.3 | 21.3 |
| 1 4 −5 | 1.4586 | 63.76 | 2 | 122.0 | 1.7 | 65.8 | 8.9 |
| 2 4 −4 | 1.4584 | 63.77 | 2 | 221.1 | 5.4 | 51.4 | 5.5 |
| −2 2 6 | 1.4390 | 64.73 | 2 | 47.2 | 0.2 | 38.6 | 3.0 |
| 2 4 6 | 1.4355 | 64.91 | 2 | 59.2 | 0.4 | 47.8 | 4.6 |
| 2 −1 9 | 1.4330 | 65.03 | 2 | 140.8 | 2.1 | 116.4 | 27.2 |
| 2 2 −10 | 1.4330 | 65.03 | 2 | 10.0 | 0.0 | 61.3 | 7.5 |
| 1 4 7 | 1.4269 | 65.35 | 2 | 126.1 | 1.7 | 46.7 | 4.3 |
| 0 1 13 | 1.4262 | 65.38 | 2 | 88.2 | 0.8 | 86.7 | 15.0 |
| 0 2 12 | 1.4231 | 65.54 | 2 | 59.1 | 0.4 | 39.4 | 3.1 |
| 0 4 −4 | 1.4150 | 65.96 | 2 | 61.7 | 0.4 | 58.9 | 6.8 |
| 0 3 −9 | 1.4142 | 66.01 | 2 | 53.0 | 0.3 | 58.7 | 6.8 |
| 2 1 −11 | 1.4034 | 66.58 | 2 | 125.8 | 1.6 | 96.5 | 18.1 |
| −3 1 2 | 1.3978 | 66.88 | 2 | 23.8 | 0.1 | 44.6 | 3.8 |
| 0 1 −13 | 1.3932 | 67.13 | 2 | 75.6 | 0.6 | 43.8 | 3.7 |
| 1 0 13 | 1.3912 | 67.24 | 2 | 223.6 | 5.0 | 105.5 | 21.3 |
| 2 3 −9 | 1.3801 | 67.85 | 2 | 94.2 | 0.9 | 120.4 | 27.4 |
| −1 2 11 | 1.3745 | 68.17 | 2 | 70.1 | 0.5 | 40.5 | 3.1 |
| 3 4 −1 | 1.3709 | 68.37 | 2 | 66.8 | 0.4 | 44.8 | 3.8 |
| 3 3 −6 | 1.3707 | 68.39 | 2 | 91.0 | 0.8 | 82.0 | 12.6 |
| 3 0 −7 | 1.3622 | 68.87 | 2 | 48.9 | 0.2 | 52.1 | 5.0 |
| 1 4 −7 | 1.3541 | 69.34 | 2 | 113.0 | 1.2 | 55.4 | 5.6 |
| 3 −1 4 | 1.3526 | 69.43 | 2 | 94.0 | 0.8 | 58.3 | 6.2 |
| 0 0 14 | 1.3460 | 69.82 | 2 | 149.4 | 2.0 | 85.9 | 13.4 |

### Limits

As a test, six supercells were drawn from the harmonic phonons' own distribution of displacements, with zero-point motion. This is the rms force that the harmonic constants miss in them, as a share of the whole, at the first of 100, 300 and 600 K where it passes 40%. The test's supercell is smaller than the phonons', and has harmonic constants of its own. A large share need not shift an element's mean frequency much.

| T (K) | All atoms of S3 | O | V | Cu | Y |
| --- | --- | --- | --- | --- | --- |
| 300 | 25% | 24% | 19% | 45% | 23% |

Texture, absorption, anomalous scattering and diffuse scattering are left out. The neutron pattern is the nuclei's alone, with no magnetic lines. For Cu in S3 45% of the rms force isn't harmonic at 300 K, so that element's motion is rough from there. No separate long-range electric term is added to the phonons, so the splitting of longitudinal from transverse optical modes is missing at Γ and rough near it.

## Local structure and the atoms' vibrations of polymorph S3

The phonons here are calculated in the learned interatomic potential that was used for the structure search.

Total scattering and X-ray absorption fine structure see distances between atoms, blurred by vibration. Neighbours tend to move together, so the blur is less than their separate motions would give. For two atoms joined by the unit vector d, the mean square relative displacement is σ² = d·U₁·d + d·U₂·d − 2⟨(d·u₁)(d·u₂)⟩, where U is an atom's own mean square displacement and the last term is summed over all the phonons with their phases.

### Polymorph S3

The phonons are the learned potential's, from a supercell of 3500 atoms and a mesh of 12×10×2 wave vectors. Distances are those of its static structure, with no thermal expansion.

#### Near contacts

Each row is a set of contacts that symmetry makes equal, in the first shell of its two elements. Two elements are listed if their shortest distance is within 1.25 times the larger of their nearest-neighbour distances. A shell ends at the widest gap in their distances that begins within 1.35 times the shortest. σ² is in Å². The last column is the share of the two atoms' separate motion at 300 K that their moving together removes.

| Pair | Length (Å) | In the primitive cell | σ² at 20 K | σ² at 100 K | σ² at 200 K | σ² at 300 K | σ² at 450 K | σ² at 600 K | Correlation |
| --- | --- | --- | --- | --- | --- | --- | --- | --- | --- |
| V–O | 1.642 | 1 | 0.0015 | 0.0015 | 0.0016 | 0.0016 | 0.0018 | 0.0021 | 86% |
| V–O | 1.648 | 1 | 0.0016 | 0.0016 | 0.0016 | 0.0017 | 0.0018 | 0.0021 | 86% |
| V–O | 1.658 | 1 | 0.0015 | 0.0015 | 0.0015 | 0.0016 | 0.0018 | 0.0020 | 84% |
| V–O | 1.678 | 1 | 0.0016 | 0.0016 | 0.0017 | 0.0017 | 0.0019 | 0.0022 | 83% |
| V–O | 1.690 | 1 | 0.0017 | 0.0017 | 0.0018 | 0.0019 | 0.0022 | 0.0025 | 87% |
| V–O | 1.706 | 1 | 0.0018 | 0.0018 | 0.0018 | 0.0019 | 0.0022 | 0.0026 | 80% |
| V–O | 1.710 | 1 | 0.0018 | 0.0018 | 0.0018 | 0.0019 | 0.0022 | 0.0026 | 79% |
| V–O | 1.711 | 1 | 0.0018 | 0.0018 | 0.0018 | 0.0019 | 0.0022 | 0.0026 | 80% |
| V–O | 1.718 | 1 | 0.0018 | 0.0019 | 0.0020 | 0.0022 | 0.0026 | 0.0031 | 78% |
| V–O | 1.720 | 1 | 0.0018 | 0.0018 | 0.0019 | 0.0020 | 0.0023 | 0.0026 | 80% |
| V–O | 1.723 | 1 | 0.0018 | 0.0019 | 0.0020 | 0.0021 | 0.0025 | 0.0030 | 78% |
| V–O | 1.726 | 1 | 0.0018 | 0.0018 | 0.0019 | 0.0020 | 0.0023 | 0.0027 | 80% |
| V–O | 1.727 | 1 | 0.0018 | 0.0018 | 0.0019 | 0.0020 | 0.0023 | 0.0026 | 78% |
| V–O | 1.727 | 1 | 0.0018 | 0.0018 | 0.0018 | 0.0019 | 0.0022 | 0.0026 | 80% |
| V–O | 1.728 | 1 | 0.0018 | 0.0018 | 0.0019 | 0.0020 | 0.0023 | 0.0027 | 80% |
| V–O | 1.728 | 1 | 0.0018 | 0.0018 | 0.0019 | 0.0020 | 0.0023 | 0.0027 | 78% |
| V–O | 1.730 | 1 | 0.0019 | 0.0019 | 0.0020 | 0.0022 | 0.0026 | 0.0031 | 77% |
| V–O | 1.731 | 1 | 0.0018 | 0.0018 | 0.0019 | 0.0020 | 0.0023 | 0.0027 | 78% |
| V–O | 1.731 | 1 | 0.0019 | 0.0019 | 0.0019 | 0.0020 | 0.0024 | 0.0028 | 79% |
| V–O | 1.731 | 1 | 0.0018 | 0.0018 | 0.0019 | 0.0020 | 0.0023 | 0.0026 | 77% |
| V–O | 1.736 | 1 | 0.0019 | 0.0019 | 0.0019 | 0.0020 | 0.0023 | 0.0027 | 78% |
| V–O | 1.739 | 1 | 0.0019 | 0.0019 | 0.0019 | 0.0021 | 0.0024 | 0.0028 | 78% |
| V–O | 1.741 | 1 | 0.0018 | 0.0018 | 0.0019 | 0.0020 | 0.0023 | 0.0026 | 81% |
| V–O | 1.747 | 1 | 0.0018 | 0.0018 | 0.0019 | 0.0020 | 0.0023 | 0.0027 | 79% |
| V–O | 1.749 | 1 | 0.0019 | 0.0019 | 0.0020 | 0.0021 | 0.0025 | 0.0030 | 81% |
| V–O | 1.750 | 1 | 0.0020 | 0.0020 | 0.0021 | 0.0023 | 0.0027 | 0.0032 | 77% |
| V–O | 1.751 | 1 | 0.0019 | 0.0019 | 0.0020 | 0.0021 | 0.0024 | 0.0029 | 77% |
| V–O | 1.755 | 1 | 0.0019 | 0.0019 | 0.0019 | 0.0020 | 0.0024 | 0.0028 | 79% |
| V–O | 1.756 | 1 | 0.0019 | 0.0019 | 0.0019 | 0.0020 | 0.0024 | 0.0028 | 79% |
| V–O | 1.758 | 1 | 0.0019 | 0.0019 | 0.0019 | 0.0021 | 0.0024 | 0.0028 | 80% |
| V–O | 1.772 | 1 | 0.0019 | 0.0020 | 0.0020 | 0.0022 | 0.0025 | 0.0030 | 81% |
| V–O | 1.776 | 1 | 0.0020 | 0.0020 | 0.0020 | 0.0022 | 0.0026 | 0.0031 | 81% |
| Cu–O | 1.872 | 1 | 0.0023 | 0.0023 | 0.0026 | 0.0030 | 0.0039 | 0.0048 | 67% |
| Cu–O | 1.887 | 1 | 0.0025 | 0.0025 | 0.0028 | 0.0032 | 0.0040 | 0.0050 | 67% |
| Cu–O | 1.897 | 1 | 0.0025 | 0.0025 | 0.0028 | 0.0032 | 0.0041 | 0.0050 | 67% |
| Cu–O | 1.900 | 1 | 0.0025 | 0.0026 | 0.0028 | 0.0033 | 0.0041 | 0.0051 | 67% |
| Cu–O | 1.910 | 1 | 0.0026 | 0.0027 | 0.0029 | 0.0034 | 0.0044 | 0.0055 | 66% |
| Cu–O | 1.912 | 1 | 0.0027 | 0.0028 | 0.0030 | 0.0035 | 0.0045 | 0.0057 | 67% |
| Cu–O | 1.915 | 1 | 0.0027 | 0.0027 | 0.0031 | 0.0037 | 0.0048 | 0.0060 | 67% |
| Cu–O | 1.922 | 1 | 0.0027 | 0.0027 | 0.0031 | 0.0036 | 0.0047 | 0.0059 | 64% |
| Cu–O | 1.928 | 1 | 0.0027 | 0.0028 | 0.0032 | 0.0038 | 0.0049 | 0.0062 | 65% |
| Cu–O | 1.928 | 1 | 0.0027 | 0.0028 | 0.0032 | 0.0038 | 0.0049 | 0.0061 | 63% |
| Cu–O | 1.946 | 1 | 0.0028 | 0.0029 | 0.0034 | 0.0041 | 0.0053 | 0.0068 | 62% |
| Cu–O | 1.948 | 1 | 0.0028 | 0.0029 | 0.0034 | 0.0042 | 0.0055 | 0.0069 | 62% |
| Cu–O | 1.948 | 1 | 0.0029 | 0.0030 | 0.0034 | 0.0041 | 0.0055 | 0.0069 | 60% |
| Cu–O | 1.965 | 1 | 0.0029 | 0.0030 | 0.0036 | 0.0044 | 0.0058 | 0.0074 | 55% |
| Cu–O | 1.965 | 1 | 0.0029 | 0.0030 | 0.0036 | 0.0044 | 0.0058 | 0.0074 | 55% |
| Cu–O | 1.970 | 1 | 0.0029 | 0.0031 | 0.0036 | 0.0045 | 0.0060 | 0.0076 | 54% |
| Cu–O | 2.009 | 1 | 0.0037 | 0.0041 | 0.0053 | 0.0069 | 0.0096 | 0.0124 | 50% |
| Cu–O | 2.028 | 1 | 0.0040 | 0.0044 | 0.0058 | 0.0075 | 0.0105 | 0.0136 | 48% |
| Cu–O | 2.030 | 1 | 0.0040 | 0.0043 | 0.0056 | 0.0072 | 0.0100 | 0.0130 | 47% |
| Cu–O | 2.034 | 1 | 0.0045 | 0.0057 | 0.0084 | 0.0115 | 0.0164 | 0.0215 | 28% |
| Cu–O | 2.048 | 1 | 0.0043 | 0.0048 | 0.0064 | 0.0085 | 0.0120 | 0.0155 | 42% |
| Cu–O | 2.057 | 1 | 0.0045 | 0.0055 | 0.0079 | 0.0108 | 0.0154 | 0.0202 | 26% |
| Cu–O | 2.076 | 1 | 0.0041 | 0.0048 | 0.0068 | 0.0092 | 0.0130 | 0.0169 | 37% |
| Cu–O | 2.080 | 1 | 0.0051 | 0.0069 | 0.0106 | 0.0148 | 0.0214 | 0.0281 | 21% |
| Cu–O | 2.081 | 1 | 0.0048 | 0.0059 | 0.0086 | 0.0119 | 0.0170 | 0.0223 | 26% |
| Cu–O | 2.108 | 1 | 0.0056 | 0.0077 | 0.0121 | 0.0170 | 0.0248 | 0.0326 | 16% |
| Cu–O | 2.129 | 1 | 0.0062 | 0.0096 | 0.0160 | 0.0229 | 0.0335 | 0.0443 | 6% |
| Y–O | 2.290 | 1 | 0.0029 | 0.0031 | 0.0038 | 0.0047 | 0.0064 | 0.0081 | 50% |
| Y–O | 2.294 | 1 | 0.0030 | 0.0031 | 0.0038 | 0.0048 | 0.0065 | 0.0083 | 50% |
| Y–O | 2.299 | 1 | 0.0030 | 0.0032 | 0.0039 | 0.0049 | 0.0066 | 0.0084 | 50% |
| Y–O | 2.302 | 1 | 0.0031 | 0.0033 | 0.0040 | 0.0051 | 0.0069 | 0.0088 | 46% |
| Y–O | 2.303 | 1 | 0.0031 | 0.0033 | 0.0040 | 0.0051 | 0.0069 | 0.0088 | 46% |
| Y–O | 2.313 | 1 | 0.0031 | 0.0033 | 0.0041 | 0.0052 | 0.0070 | 0.0090 | 46% |
| Y–O | 2.315 | 1 | 0.0032 | 0.0034 | 0.0042 | 0.0053 | 0.0072 | 0.0092 | 46% |
| Y–O | 2.317 | 1 | 0.0033 | 0.0035 | 0.0043 | 0.0055 | 0.0075 | 0.0096 | 49% |
| Y–O | 2.318 | 1 | 0.0030 | 0.0033 | 0.0041 | 0.0053 | 0.0072 | 0.0092 | 47% |
| Y–O | 2.324 | 1 | 0.0033 | 0.0036 | 0.0045 | 0.0057 | 0.0079 | 0.0101 | 46% |
| Y–O | 2.328 | 1 | 0.0034 | 0.0036 | 0.0045 | 0.0057 | 0.0078 | 0.0100 | 46% |
| Y–O | 2.329 | 1 | 0.0034 | 0.0036 | 0.0044 | 0.0056 | 0.0077 | 0.0099 | 45% |
| Y–O | 2.338 | 1 | 0.0036 | 0.0038 | 0.0047 | 0.0060 | 0.0082 | 0.0106 | 45% |
| Y–O | 2.343 | 1 | 0.0034 | 0.0037 | 0.0047 | 0.0061 | 0.0084 | 0.0108 | 44% |
| Y–O | 2.344 | 1 | 0.0035 | 0.0037 | 0.0047 | 0.0061 | 0.0084 | 0.0108 | 42% |
| Y–O | 2.346 | 1 | 0.0035 | 0.0037 | 0.0047 | 0.0060 | 0.0083 | 0.0106 | 44% |
| Y–O | 2.347 | 1 | 0.0035 | 0.0037 | 0.0047 | 0.0061 | 0.0084 | 0.0108 | 43% |
| Y–O | 2.361 | 1 | 0.0037 | 0.0040 | 0.0051 | 0.0066 | 0.0092 | 0.0118 | 45% |
| Y–O | 2.363 | 1 | 0.0038 | 0.0041 | 0.0052 | 0.0068 | 0.0094 | 0.0122 | 45% |
| Y–O | 2.366 | 1 | 0.0034 | 0.0037 | 0.0048 | 0.0063 | 0.0087 | 0.0112 | 36% |
| Y–O | 2.369 | 1 | 0.0038 | 0.0041 | 0.0052 | 0.0068 | 0.0094 | 0.0122 | 40% |
| Y–O | 2.374 | 1 | 0.0040 | 0.0044 | 0.0059 | 0.0078 | 0.0109 | 0.0142 | 41% |
| Y–O | 2.375 | 1 | 0.0037 | 0.0040 | 0.0052 | 0.0068 | 0.0095 | 0.0122 | 35% |
| Y–O | 2.378 | 1 | 0.0036 | 0.0039 | 0.0051 | 0.0067 | 0.0093 | 0.0120 | 36% |
| Y–O | 2.378 | 1 | 0.0038 | 0.0041 | 0.0053 | 0.0070 | 0.0097 | 0.0126 | 40% |
| Y–O | 2.381 | 1 | 0.0039 | 0.0042 | 0.0054 | 0.0070 | 0.0098 | 0.0127 | 38% |
| Y–O | 2.386 | 1 | 0.0039 | 0.0042 | 0.0055 | 0.0072 | 0.0101 | 0.0131 | 41% |
| Y–O | 2.396 | 1 | 0.0037 | 0.0041 | 0.0054 | 0.0070 | 0.0098 | 0.0127 | 34% |
| Y–O | 2.423 | 1 | 0.0040 | 0.0045 | 0.0060 | 0.0080 | 0.0113 | 0.0147 | 29% |
| Y–O | 2.427 | 1 | 0.0037 | 0.0042 | 0.0058 | 0.0077 | 0.0108 | 0.0140 | 29% |
| Y–O | 2.433 | 1 | 0.0038 | 0.0043 | 0.0058 | 0.0078 | 0.0109 | 0.0142 | 28% |
| Y–O | 2.442 | 1 | 0.0038 | 0.0043 | 0.0060 | 0.0080 | 0.0112 | 0.0146 | 27% |

Where a shell is narrow, a measurement sees its thermal σ² and the static variance of its lengths added together. By kind, and split at any gap of over 0.2 Å, these are:

| Pair | Contacts in the primitive cell | Mean length (Å) | Static variance (Å²) | Thermal σ² at 20 K (Å²) | At 300 K | Range of lengths (Å) | Range of σ² at 300 K |
| --- | --- | --- | --- | --- | --- | --- | --- |
| V–O | 32 | 1.725 | 0.0010 | 0.0018 | 0.0020 | 1.642 to 1.776 | 0.0016 to 0.0023 |
| Cu–O | 27 | 1.981 | 0.0054 | 0.0035 | 0.0070 | 1.872 to 2.129 | 0.0030 to 0.0229 |
| Y–O | 32 | 2.353 | 0.0017 | 0.0035 | 0.0063 | 2.290 to 2.442 | 0.0047 to 0.0080 |

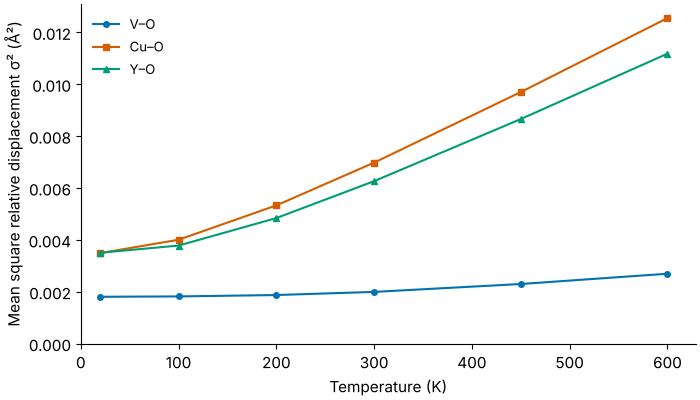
The mean σ² of each kind of near contact in S3. A stiff bond has a small value that rises slowly.

#### Pair distribution

Every pair within 13.5 Å adds a Gaussian of variance σ² at its distance. With ρᵢⱼ(r) the pairs of two elements per Å and per atom, each counted from both of its atoms, ρ the atoms per Å³ and w an element's weight, G(r) = Σ wᵢ·wⱼ·ρᵢⱼ(r)/(⟨w⟩²·r) − 4πr·ρ. Here ρ = 1/11.639. For X-rays w is taken as the atomic number, and for neutrons it is the natural element's scattering length in pymatgen's table. That length is negative for V, whose pairs with the other elements give negative peaks. At 300 K, in 1/Å²:

| r (Å) | X-rays | neutrons |
| --- | --- | --- |
| 1.20 | −1.30 | −1.30 |
| 1.30 | −1.40 | −1.40 |
| 1.40 | −1.51 | −1.51 |
| 1.50 | −1.62 | −1.62 |
| 1.60 | −1.32 | −1.77 |
| 1.70 | 1.85 | −2.21 |
| 1.80 | 0.05 | −1.44 |
| 1.90 | 0.10 | 1.56 |
| 2.00 | −0.47 | 0.70 |
| 2.10 | −1.48 | −0.95 |
| 2.20 | −1.32 | −0.91 |
| 2.30 | 0.54 | 1.38 |
| 2.40 | 0.05 | 0.79 |
| 2.50 | −1.79 | −1.27 |
| 2.60 | −2.10 | −0.45 |
| 2.70 | −1.24 | 3.04 |
| 2.80 | −0.49 | 4.73 |
| 2.90 | −0.43 | 2.99 |
| 3.00 | −0.63 | 0.28 |
| 3.10 | −0.39 | −1.09 |
| 3.20 | 0.65 | −1.23 |
| 3.30 | 0.32 | −1.47 |
| 3.40 | −0.45 | −1.72 |
| 3.50 | 1.21 | −1.25 |
| 3.60 | 3.80 | −0.46 |
| 3.70 | 6.06 | 0.06 |
| 3.80 | 3.99 | −0.21 |
| 3.90 | 1.24 | −0.92 |
| 4.00 | −0.81 | −1.55 |
| 4.10 | −1.72 | −1.51 |
| 4.20 | −1.50 | −0.69 |
| 4.30 | −0.79 | 0.16 |
| 4.40 | −0.52 | 0.51 |
| 4.50 | −0.76 | 0.73 |
| 4.60 | −0.80 | 1.14 |
| 4.70 | −0.87 | 0.96 |
| 4.80 | −0.94 | 0.71 |
| 4.90 | −0.47 | 1.12 |
| 5.00 | 0.49 | 2.13 |
| 5.10 | 1.02 | 2.35 |
| 5.20 | −0.50 | 1.00 |
| 5.30 | −1.92 | −0.43 |
| 5.40 | −1.56 | −1.02 |
| 5.50 | −1.08 | −1.24 |
| 5.60 | −1.26 | −1.31 |
| 5.70 | −0.79 | −1.35 |
| 5.80 | −0.47 | −1.34 |
| 5.90 | −0.79 | −1.28 |
| 6.00 | −0.95 | −1.20 |
| 6.10 | −0.08 | −0.77 |
| 6.20 | 1.51 | 0.05 |
| 6.30 | 2.44 | 0.50 |
| 6.40 | 3.04 | 0.98 |
| 6.50 | 3.80 | 2.10 |
| 6.60 | 2.92 | 2.11 |
| 6.70 | 0.75 | 0.82 |
| 6.80 | −0.48 | −0.11 |
| 6.90 | −0.97 | −0.28 |
| 7.00 | −1.41 | −0.22 |
| 7.10 | −1.63 | −0.14 |
| 7.20 | −0.94 | 0.03 |
| 7.30 | 0.53 | 0.34 |
| 7.40 | 1.11 | 0.24 |
| 7.50 | 0.44 | −0.38 |
| 7.60 | −0.60 | −0.55 |
| 7.70 | −1.14 | 0.22 |
| 7.80 | −1.01 | 0.80 |
| 7.90 | −0.53 | 0.30 |
| 8.00 | 0.33 | −0.42 |

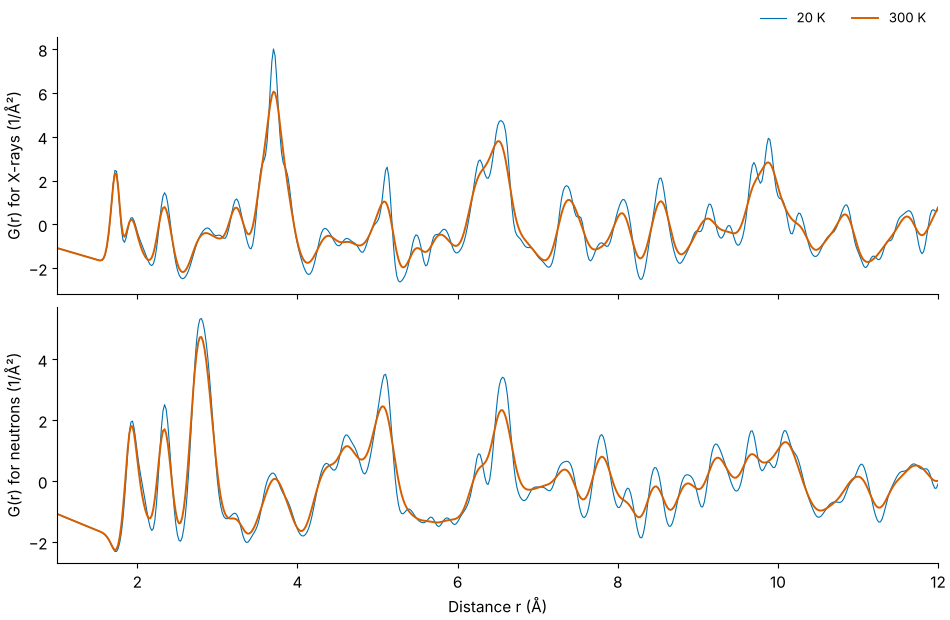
The reduced pair distribution function of S3 at 20 and 300 K, weighted for X-rays and for neutrons. The peaks' widths come from harmonic vibration alone, with no instrument's blur.

#### Kinetic energies and isotopes

An atom's kinetic energy K is half of its share of every mode's energy, and its mean force constant is its mass times its mean square angular frequency. K exceeds the classical 3kT/2 by an amount that, when hot, goes as the force constant over the mass, so among one element's sites the stiffest draws the heavy isotopes most. Modes too soft to count elsewhere are given their classical energy here. For a nominal isotope one unit heavier than the element's mean mass m, whether or not it has one, ln β = (K/kT − 3/2)/(m + 1), to first order in the mass. For the first site below at 300 K that is (54.528/25.852 − 1.5)/(16.00 + 1) = 35.84×10⁻³. Between two phases at equilibrium the difference of their 1000 ln β is the vibrational part of the fractionation, per thousand. In the heaviest elements the nucleus's size matters more.

| Element | Atoms | Nearest neighbour (Å) | K at 20 K (meV) | K at 300 K | K at 600 K | Force constant (N/m) | 1000 ln β at 300 K | At 600 K |
| --- | --- | --- | --- | --- | --- | --- | --- | --- |
| O | 1 | 1.756 | 40.983 | 54.528 | 86.294 | 231 | 35.84 | 9.94 |
| O | 1 | 1.772 | 44.668 | 56.680 | 87.451 | 261 | 40.74 | 11.26 |
| O | 1 | 1.751 | 40.092 | 53.775 | 85.829 | 218 | 34.13 | 9.41 |
| O | 1 | 1.728 | 40.183 | 54.080 | 86.059 | 225 | 34.82 | 9.67 |
| O | 1 | 1.723 | 41.539 | 55.370 | 86.832 | 246 | 37.76 | 10.55 |
| O | 1 | 1.758 | 44.706 | 56.713 | 87.489 | 262 | 40.81 | 11.30 |
| O | 1 | 1.710 | 42.125 | 55.504 | 86.927 | 249 | 38.06 | 10.66 |
| O | 1 | 1.642 | 39.407 | 55.185 | 87.032 | 256 | 37.34 | 10.78 |
| O | 1 | 1.736 | 40.225 | 53.965 | 85.968 | 222 | 34.56 | 9.57 |
| O | 1 | 1.726 | 40.088 | 54.049 | 86.051 | 225 | 34.75 | 9.67 |
| O | 1 | 1.718 | 41.653 | 55.476 | 86.903 | 248 | 38.00 | 10.63 |
| O | 1 | 1.648 | 39.495 | 55.150 | 86.982 | 254 | 37.25 | 10.72 |
| O | 1 | 1.728 | 41.682 | 55.034 | 86.616 | 240 | 36.99 | 10.31 |
| O | 1 | 1.731 | 41.809 | 55.044 | 86.607 | 240 | 37.01 | 10.30 |
| O | 1 | 1.747 | 40.820 | 54.469 | 86.273 | 231 | 35.71 | 9.92 |
| O | 1 | 1.706 | 42.005 | 55.494 | 86.938 | 250 | 38.04 | 10.67 |
| O | 1 | 1.690 | 38.463 | 53.742 | 85.982 | 225 | 34.05 | 9.59 |
| O | 1 | 1.749 | 42.411 | 55.201 | 86.623 | 239 | 37.37 | 10.32 |
| O | 1 | 1.731 | 40.657 | 54.240 | 86.127 | 227 | 35.18 | 9.75 |
| O | 1 | 1.731 | 40.672 | 54.350 | 86.217 | 229 | 35.44 | 9.85 |
| O | 1 | 1.730 | 41.917 | 55.499 | 86.882 | 247 | 38.05 | 10.61 |
| O | 1 | 1.776 | 44.674 | 56.678 | 87.446 | 261 | 40.73 | 11.25 |
| O | 1 | 1.741 | 44.795 | 57.047 | 87.734 | 270 | 41.57 | 11.58 |
| O | 1 | 1.750 | 38.977 | 53.347 | 85.585 | 212 | 33.15 | 9.14 |
| O | 1 | 1.739 | 39.922 | 53.785 | 85.863 | 220 | 34.15 | 9.45 |
| O | 1 | 1.720 | 40.298 | 54.217 | 86.159 | 228 | 35.13 | 9.79 |
| O | 1 | 1.678 | 41.327 | 55.955 | 87.338 | 262 | 39.09 | 11.13 |
| O | 1 | 1.658 | 41.424 | 56.754 | 88.023 | 284 | 40.90 | 11.91 |
| O | 1 | 1.727 | 41.832 | 55.102 | 86.652 | 241 | 37.14 | 10.35 |
| O | 1 | 1.727 | 41.818 | 55.144 | 86.678 | 242 | 37.24 | 10.38 |
| O | 1 | 1.755 | 41.023 | 54.551 | 86.307 | 232 | 35.89 | 9.96 |
| O | 1 | 1.711 | 41.975 | 55.387 | 86.855 | 247 | 37.79 | 10.58 |
| V | 1 | 1.658 | 38.181 | 54.048 | 86.192 | 734 | 11.37 | 3.22 |
| V | 1 | 1.642 | 37.450 | 53.789 | 86.057 | 723 | 11.18 | 3.17 |
| V | 1 | 1.706 | 37.785 | 53.911 | 86.105 | 726 | 11.27 | 3.18 |
| V | 1 | 1.710 | 37.656 | 53.817 | 86.046 | 721 | 11.20 | 3.16 |
| V | 1 | 1.648 | 37.430 | 53.782 | 86.050 | 722 | 11.17 | 3.16 |
| V | 1 | 1.690 | 36.979 | 53.517 | 85.850 | 703 | 10.98 | 3.09 |
| V | 1 | 1.711 | 37.578 | 53.774 | 86.021 | 718 | 11.17 | 3.15 |
| V | 1 | 1.678 | 38.081 | 54.158 | 86.271 | 741 | 11.45 | 3.25 |
| Cu | 1 | 1.948 | 15.740 | 41.458 | 78.936 | 141 | 1.61 | 0.41 |
| Cu | 1 | 1.897 | 20.090 | 43.331 | 79.940 | 244 | 2.73 | 0.71 |
| Cu | 1 | 1.948 | 15.832 | 41.562 | 78.991 | 146 | 1.67 | 0.43 |
| Cu | 1 | 1.946 | 16.160 | 41.606 | 79.014 | 149 | 1.70 | 0.44 |
| Cu | 1 | 1.910 | 19.736 | 43.180 | 79.856 | 236 | 2.64 | 0.69 |
| Cu | 1 | 1.872 | 17.237 | 42.323 | 79.409 | 190 | 2.12 | 0.56 |
| Y | 1 | 2.294 | 16.856 | 41.598 | 79.003 | 206 | 1.21 | 0.31 |
| Y | 1 | 2.290 | 16.850 | 41.595 | 79.001 | 206 | 1.21 | 0.31 |
| Y | 1 | 2.315 | 16.629 | 41.515 | 78.960 | 200 | 1.18 | 0.30 |
| Y | 1 | 2.299 | 17.011 | 41.656 | 79.033 | 210 | 1.24 | 0.32 |

### Limits

As a test, six supercells were drawn from the harmonic phonons' own distribution of displacements, with zero-point motion. This is the rms force that the harmonic constants miss in them, as a share of the whole, at the first of 100, 300 and 600 K where it passes 40%. The test's supercell is smaller than the phonons', and has harmonic constants of its own. A large share need not shift an element's mean frequency much.

| T (K) | All atoms of S3 | O | V | Cu | Y |
| --- | --- | --- | --- | --- | --- |
| 300 | 25% | 24% | 19% | 45% | 23% |

The motion is harmonic, so the peaks are symmetric. These values have no error bar of their own. The potential has no spins, so magnetic order, its heat capacity and its coupling to the lattice are left out. For Cu in S3 45% of the rms force isn't harmonic at 300 K, so that element's motion is rough from there. No separate long-range electric term is added to the phonons, so the splitting of longitudinal from transverse optical modes is missing at Γ and rough near it.

## Optical properties of Y2V4Cu3O16 in polymorph S3

It is one ordered structure, in space group P1.

#### Set-up

The cell has 50 atoms, and these vectors in Å, which fix the axes x, y and z and all fractional coordinates: a₁ = (5.1206, -0.0026, -0.0157); a₂ = (2.4350, 6.0180, -0.0182); a₃ = (0.7541, 0.9681, 18.7978). The ground state is that of r²SCAN+rVV10 in VASP, at 600 eV on a 4×3×1 mesh, with 454 valence electrons. A Hubbard U − J of 3.6 eV on the d shell of Cu is added, as calculated in VASP for this composition, chosen within the range tried to match HSE06's moment, and the structure is kept as it was relaxed, without a U and with the relaxation's own spins. The spins are in the lowest collinear order that was found for a cell of 50 atoms, with opposed sublattices.

```
       N       E                     dE             d eps       ncg     rms          rms(c)
DAV:   1     0.154912141863E+05    0.15491E+05   -0.20222E+05  8824   0.307E+03
DAV:   2     0.381630545685E+04   -0.11675E+05   -0.11125E+05  9176   0.138E+03
DAV:   3     0.433711735517E+03   -0.33826E+04   -0.31658E+04 13288   0.951E+02
DAV:   4    -0.486595758233E+03   -0.92031E+03   -0.80102E+03 15256   0.622E+02
DAV:   5    -0.785013344371E+03   -0.29842E+03   -0.27933E+03 15392   0.418E+02
DAV:   6    -0.848955978002E+03   -0.63943E+02   -0.62918E+02 15360   0.231E+02    0.102E+02
DAV:   7    -0.585072563253E+03    0.26388E+03   -0.22418E+02 14648   0.186E+02    0.696E+01
DAV:   8    -0.600001699993E+03   -0.14929E+02   -0.35393E+02 15008   0.157E+02    0.761E+01
DAV:   9    -0.593596855424E+03    0.64048E+01   -0.81055E+01 14640   0.100E+02    0.687E+01
DAV:  10    -0.596560239253E+03   -0.29634E+01   -0.12107E+01 15104   0.270E+01    0.699E+01
DAV:  11    -0.570928060318E+03    0.25632E+02   -0.30593E+01 14032   0.940E+01    0.459E+01
DAV:  12    -0.575483511041E+03   -0.45555E+01   -0.38336E+01 14552   0.650E+01    0.276E+01
DAV:  13    -0.571951190347E+03    0.35323E+01   -0.64663E+00 13512   0.606E+01    0.188E+01
DAV:  14    -0.571984596377E+03   -0.33406E-01   -0.45379E+00 14872   0.285E+01    0.159E+01
DAV:  15    -0.572327458957E+03   -0.34286E+00   -0.83786E-01 13760   0.111E+01    0.168E+01
DAV:  16    -0.572327347639E+03    0.11132E-03   -0.17471E-01 15368   0.315E+00    0.168E+01
DAV:  17    -0.572303676890E+03    0.23671E-01   -0.45676E-02 14976   0.185E+00    0.167E+01
DAV:  18    -0.571509993736E+03    0.79368E+00   -0.93135E-01 14296   0.122E+01    0.147E+01
DAV:  19    -0.571490150742E+03    0.19843E-01   -0.47535E-01 14696   0.602E+00    0.147E+01
DAV:  20    -0.571610449043E+03   -0.12030E+00   -0.17334E-01 14936   0.337E+00    0.159E+01
DAV:  21    -0.572059748825E+03   -0.44930E+00   -0.41332E-01 14160   0.890E+00    0.186E+01
DAV:  22    -0.571575360697E+03    0.48439E+00   -0.73840E-01 13144   0.162E+01    0.153E+01
DAV:  23    -0.571432620855E+03    0.14274E+00   -0.41158E-01 14552   0.512E+00    0.135E+01
DAV:  24    -0.571774133685E+03   -0.34151E+00   -0.67687E+00 12928   0.461E+01    0.102E+01
DAV:  25    -0.572101660645E+03   -0.32753E+00   -0.26671E+00 14568   0.126E+01    0.126E+01
DAV:  26    -0.572291667115E+03   -0.19001E+00   -0.37891E-01 14800   0.666E+00    0.139E+01
DAV:  27    -0.571332953157E+03    0.95871E+00   -0.80910E-01 13736   0.149E+01    0.950E+00
DAV:  28    -0.571122336476E+03    0.21062E+00   -0.56781E-01 14592   0.403E+00    0.697E+00
DAV:  29    -0.570849779684E+03    0.27256E+00   -0.51574E-01 14568   0.831E+00    0.360E+00
DAV:  30    -0.570797916718E+03    0.51863E-01   -0.27415E-01 14928   0.471E+00    0.207E+00
DAV:  31    -0.570771184037E+03    0.26733E-01   -0.11982E-01 14600   0.319E+00    0.933E-01
DAV:  32    -0.570772624879E+03   -0.14408E-02   -0.42257E-02 15128   0.174E+00    0.702E-01
DAV:  33    -0.570777013201E+03   -0.43883E-02   -0.82179E-03 13112   0.133E+00    0.717E-01
DAV:  34    -0.570786296538E+03   -0.92833E-02   -0.14879E-02 14296   0.128E+00    0.138E+00
DAV:  35    -0.570778060779E+03    0.82358E-02   -0.79979E-03 13672   0.151E+00    0.101E+00
DAV:  36    -0.570776295762E+03    0.17650E-02   -0.48802E-03 13720   0.424E-01    0.762E-01
DAV:  37    -0.570773363904E+03    0.29319E-02   -0.57084E-03 14360   0.854E-01    0.417E-01
DAV:  38    -0.570772866817E+03    0.49709E-03   -0.26880E-03 14424   0.476E-01    0.255E-01
DAV:  39    -0.570772462181E+03    0.40464E-03   -0.10389E-03 14072   0.399E-01    0.126E-01
DAV:  40    -0.570772412814E+03    0.49367E-04   -0.31045E-04 11528   0.210E-01    0.108E-01
DAV:  41    -0.570772357328E+03    0.55486E-04   -0.82905E-05  8544   0.145E-01    0.892E-02
DAV:  42    -0.570772315140E+03    0.42188E-04   -0.30350E-05  6336   0.119E-01    0.741E-02
DAV:  43    -0.570772311452E+03    0.36884E-05   -0.24691E-05  6272   0.630E-02
   1 F= -.57077231E+03 E0= -.57077231E+03  d E =-.131564E-21  mag=    -2.0000
```

Its density was then held while many empty bands were found on other meshes. ε₂ is the sum of the squared dipoles of all the vertical transitions at each energy, broadened by Gaussians of 0.1 eV, since tetrahedra need too much memory in so large a cell. This treats electrons and holes as independent, so it has no excitons, no local fields and no transitions that need a phonon. These are the optical run's main settings.

```
ENCUT = 600
NBANDS = 399
ISMEAR = 0
SIGMA = 0.1
ISPIN = 2
LDAU = True
LDAUL = -1 -1 2 -1
LDAUU = 0.0 0.0 3.6 0.0
METAGGA = R2SCAN
LUSE_VDW = True
BPARAM = 11.95
CPARAM = 0.0093
ICHARG = 11
LOPTICS = True
OMEGAMAX = 120
NEDOS = 12001
CSHIFT = 1e-06
```

#### Convergence

On the 3×2×1 mesh VASP's real part begins with the static tensor:

```
  frequency dependent      REAL DIELECTRIC FUNCTION (independent particle, no local field effects) density-density
     E(ev)        X           Y           Z
    0.000000    5.212872    4.912001    5.483083
```

On the 4×3×1 mesh VASP's real part begins with the static tensor:

```
  frequency dependent      REAL DIELECTRIC FUNCTION (independent particle, no local field effects) density-density
     E(ev)        X           Y           Z
    0.000000    5.212663    4.912975    5.483105
```

| Mesh | Distinct points | Bands | Complete to (eV) | Least direct gap (eV) | ε₁(0) along x | Along y | Along z | Mean |
| --- | --- | --- | --- | --- | --- | --- | --- | --- |
| 3×2×1 | 4 | 400 | 22.44 | 2.104 | 5.212 | 4.911 | 5.482 | 5.202 |
| 4×3×1 | 7 | 400 | 22.41 | 2.112 | 5.212 | 4.912 | 5.482 | 5.202 |

A run is complete up to its top band's lowest level, measured from the valence top. VASP rounds the number of bands up to suit its processors, so two meshes can have unlike numbers. The finer mesh is the one used from here on. As a check, the static limit was also summed directly from the dipoles at the mesh's points, as ε = 1 + (8π e²/V) Σ w r²/ΔE, where r² is the squared dipole as a mean over x, y and z, with e² = 14.400 eV Å, V = 579.52 Å³ and w each point's weight with its spins. That gives 5.202, against 5.203 from VASP. Up to 20 eV, where both runs are complete, this sum is 4.966 on the coarser mesh and 4.967 on the finer. The table shows how this sum and the oscillator strengths build up with the transitions' energy.

| Up to (eV) | ε₁(0) so far | Electrons' worth of strength |
| --- | --- | --- |
| 3 | 1.086 | 0.28 |
| 4 | 1.597 | 3.06 |
| 5 | 2.292 | 8.88 |
| 6 | 2.878 | 16.34 |
| 7 | 3.382 | 25.27 |
| 8 | 3.827 | 35.74 |
| 9 | 4.090 | 43.66 |
| 10 | 4.283 | 50.92 |
| 12 | 4.529 | 63.31 |
| 14 | 4.684 | 74.18 |
| 16 | 4.786 | 83.82 |
| 18 | 4.882 | 95.43 |
| 20 | 4.967 | 108.33 |
| 22 | 5.041 | 122.08 |
| 24 | 5.088 | 132.41 |
| 26 | 5.113 | 138.99 |
| 28 | 5.128 | 143.51 |
| 30 | 5.151 | 151.81 |
| all | 5.202 | 186.81 |

A complete set of bands would give about the cell's 454 electrons, so 267 are missing, all in transitions above 22.41 eV. One electron's strength at the energy ΔE adds (4π e² ħ²/mV)/ΔE² = 2.38 eV²/ΔE² to the static permittivity. So the permittivity here is too low, by at most 267 × 2.38/22.41² = 1.27, and by less as far as those transitions lie higher.

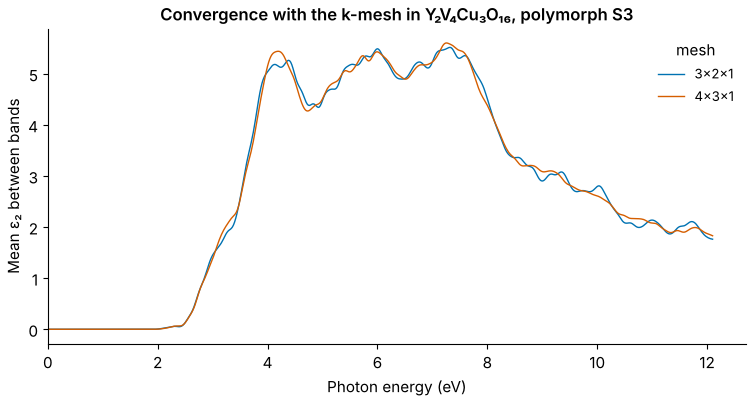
The mean ε₂ of transitions between bands on each k-mesh, as calculated, with no shift and no further smoothing.

#### The gap

The band edges were sought on the finer mesh and in a further run at the held density, at Γ and at the points where the band edges lay without a U. These are VASP's levels in eV round the gap, where the edges and the least direct gap lie.

```
 spin component 2
 k-point     2 :       0.0000    0.0000    0.0000
  band No.  band energies     occupation
    227       3.0845      1.00000
    228       3.4765      1.00000
    229       5.6114      0.00000
    230       5.8082      0.00000
 spin component 1
 k-point     1 :       0.0000    0.3333    0.0000
  band No.  band energies     occupation
    225       3.0415      1.00000
    226       3.4095      1.00000
    227       5.5590      0.00000
    228       5.6485      0.00000
 spin component 2
 k-point     1 :       0.0000    0.3333    0.0000
  band No.  band energies     occupation
    227       3.0189      1.00000
    228       3.4622      1.00000
    229       5.5747      0.00000
    230       5.7516      0.00000
```

So r²SCAN+rVV10+U has the valence top at Γ, spin 2 and the conduction bottom at (0, 0.333, 0), spin 1, and its gap is 5.5590 − 3.4765 = 2.083 eV. The least direct gap is 2.112 eV, at (0, 0.333, 0), spin 2.

A semilocal functional tends to make gaps too narrow, so the levels were calculated again in the hybrid HSE06, with no U. A gap needs fewer k-points than a spectrum does. It was run at 500 eV on a 3×2×1 mesh, with the points where the band edges lay without a U added at no weight where the mesh lacks them. r²SCAN+U was run first with the same settings and no rVV10, to give the starting orbitals and a gap to compare with.

```
 spin component 1
 k-point     1 :       0.0000    0.0000    0.0000
  band No.  band energies     occupation
    225       3.0100      1.00000
    226       3.4261      1.00000
    227       5.6473      0.00000
    228       5.7607      0.00000
 k-point     2 :       0.3333    0.0000    0.0000
  band No.  band energies     occupation
    225       2.9912      1.00000
    226       3.1608      1.00000
    227       5.6494      0.00000
    228       5.6782      0.00000
 k-point     3 :       0.0000    0.5000    0.0000
  band No.  band energies     occupation
    225       3.0422      1.00000
    226       3.4201      1.00000
    227       5.5456      0.00000
    228       5.6145      0.00000
 k-point     4 :       0.3333    0.5000    0.0000
  band No.  band energies     occupation
    225       2.9529      1.00000
    226       3.1257      1.00000
    227       5.6091      0.00000
    228       5.7063      0.00000
 k-point     5 :       0.2000    0.5000    0.5000
  band No.  band energies     occupation
    225       2.9801      1.00000
    226       3.3101      1.00000
    227       5.5835      0.00000
    228       5.6592      0.00000
 spin component 2
 k-point     1 :       0.0000    0.0000    0.0000
  band No.  band energies     occupation
    227       3.0989      1.00000
    228       3.4914      1.00000
    229       5.6169      0.00000
    230       5.8156      0.00000
 k-point     2 :       0.3333    0.0000    0.0000
  band No.  band energies     occupation
    227       2.9750      1.00000
    228       3.2347      1.00000
    229       5.5856      0.00000
    230       5.8681      0.00000
 k-point     3 :       0.0000    0.5000    0.0000
  band No.  band energies     occupation
    227       3.0092      1.00000
    228       3.4701      1.00000
    229       5.5651      0.00000
    230       5.7391      0.00000
 k-point     4 :       0.3333    0.5000    0.0000
  band No.  band energies     occupation
    227       3.0018      1.00000
    228       3.1344      1.00000
    229       5.5973      0.00000
    230       5.8219      0.00000
 k-point     5 :       0.2000    0.5000    0.5000
  band No.  band energies     occupation
    227       2.9512      1.00000
    228       3.3369      1.00000
    229       5.5800      0.00000
    230       5.7924      0.00000
```

Its gap is 5.5456 − 3.4914 = 2.054 eV, and its least direct gap among these few points 2.095 eV. The hybrid then took these settings and cycles.

```
ENCUT = 500
NBANDS = 272
ISPIN = 2
GGA = PE
LHFCALC = True
HFSCREEN = 0.20787
PRECFOCK = Fast
```

```
       N       E                     dE             d eps       ncg     rms          rms(c)
DAV:   1    -0.495063696851E+03   -0.49506E+03   -0.78144E+00 10080   0.336E+01    0.616E+00
DAV:   2    -0.494596763868E+03    0.46693E+00   -0.99879E-01  9920   0.115E+01    0.312E+00
DAV:   3    -0.494685812667E+03   -0.89049E-01   -0.35619E-01 10400   0.665E+00    0.304E+00
DAV:   4    -0.494653093761E+03    0.32719E-01   -0.55939E-02  9680   0.328E+00    0.207E+00
DAV:   5    -0.494655284039E+03   -0.21903E-02   -0.36916E-02  9120   0.151E+00    0.137E+00
DAV:   6    -0.494653232180E+03    0.20519E-02   -0.23148E-03  4368   0.108E+00    0.101E+00
DAV:   7    -0.494652535578E+03    0.69660E-03   -0.21923E-03  4352   0.684E-01    0.748E-01
DAV:   8    -0.494652249750E+03    0.28583E-03   -0.13943E-03  3344   0.471E-01
   1 F= -.49465225E+03 E0= -.49465225E+03  d E =-.824530E-23  mag=    -2.0000
```

These are its levels at every point that was run.

```
 spin component 1
 k-point     1 :       0.0000    0.0000    0.0000
  band No.  band energies     occupation
    225       2.3672      1.00000
    226       2.8481      1.00000
    227       5.9963      0.00000
    228       6.1529      0.00000
 k-point     2 :       0.3333    0.0000    0.0000
  band No.  band energies     occupation
    225       2.3477      1.00000
    226       2.5752      1.00000
    227       6.0031      0.00000
    228       6.0591      0.00000
 k-point     3 :       0.0000    0.5000    0.0000
  band No.  band energies     occupation
    225       2.4117      1.00000
    226       2.8546      1.00000
    227       5.8828      0.00000
    228       5.9912      0.00000
 k-point     4 :       0.3333    0.5000    0.0000
  band No.  band energies     occupation
    225       2.3112      1.00000
    226       2.5332      1.00000
    227       5.9576      0.00000
    228       6.0576      0.00000
 k-point     5 :       0.2000    0.5000    0.5000
  band No.  band energies     occupation
    225       2.3336      1.00000
    226       2.7306      1.00000
    227       5.9255      0.00000
    228       6.0331      0.00000
 spin component 2
 k-point     1 :       0.0000    0.0000    0.0000
  band No.  band energies     occupation
    227       2.4742      1.00000
    228       2.9342      1.00000
    229       5.9490      0.00000
    230       6.2545      0.00000
 k-point     2 :       0.3333    0.0000    0.0000
  band No.  band energies     occupation
    227       2.3558      1.00000
    228       2.6683      1.00000
    229       5.9221      0.00000
    230       6.3025      0.00000
 k-point     3 :       0.0000    0.5000    0.0000
  band No.  band energies     occupation
    227       2.3720      1.00000
    228       2.9243      1.00000
    229       5.8845      0.00000
    230       6.1707      0.00000
 k-point     4 :       0.3333    0.5000    0.0000
  band No.  band energies     occupation
    227       2.3848      1.00000
    228       2.5612      1.00000
    229       5.9161      0.00000
    230       6.2532      0.00000
 k-point     5 :       0.2000    0.5000    0.5000
  band No.  band energies     occupation
    227       2.3252      1.00000
    228       2.7786      1.00000
    229       5.8980      0.00000
    230       6.2261      0.00000
```

The valence top lies at Γ in spin 2 and the conduction bottom at (0, 0.5, 0) in spin 1, so the gap is 5.8828 − 2.9342 = 2.949 eV. Among these points the least direct gap is 2.960 eV, at (0, 0.5, 0). At the same settings the hybrid thus changes the gap by +0.894 eV. Those settings, with no rVV10, a lower cutoff and fewer points, take the gap from r²SCAN+rVV10+U's 2.083 to 2.054 eV, which no error bar here covers. Against the gap of the spectrum's own bands, HSE06's lies 2.9486 − 2.0825 = 0.8661 eV higher. Moving all their empty levels up by that puts their least direct gap at 2.112 + 0.866 = 2.98 eV.

These are the gaps within each spin, from the levels of those two runs.

| Spin | r²SCAN+U (eV) | HSE06 (eV) | Change |
| --- | --- | --- | --- |
| 1 | 2.119 | 3.029 | +0.910 |
| 2 | 2.074 | 2.950 | +0.876 |

For an error bar both were run again on a 2×2×1 mesh. First r²SCAN+U, then HSE06:

```
 spin component 2
 k-point     1 :       0.0000    0.0000    0.0000
  band No.  band energies     occupation
    227       3.0975      1.00000
    228       3.4893      1.00000
    229       5.6159      0.00000
    230       5.8149      0.00000
 spin component 1
 k-point     3 :       0.0000    0.5000    0.0000
  band No.  band energies     occupation
    225       3.0410      1.00000
    226       3.4181      1.00000
    227       5.5446      0.00000
    228       5.6146      0.00000
```

```
 spin component 2
 k-point     1 :       0.0000    0.0000    0.0000
  band No.  band energies     occupation
    227       2.4720      1.00000
    228       2.9317      1.00000
    229       5.9497      0.00000
    230       6.2553      0.00000
 spin component 1
 k-point     3 :       0.0000    0.5000    0.0000
  band No.  band energies     occupation
    225       2.4096      1.00000
    226       2.8524      1.00000
    227       5.8837      0.00000
    228       5.9926      0.00000
```

Here the gaps are 5.5446 − 3.4893 = 2.055 eV and 5.8837 − 2.9317 = 2.952 eV, so the hybrid's change is +0.897 eV. HSE06's gaps on the two meshes differ by |2.9486 − 2.9520| = 0.0034 eV.

Spin–orbit coupling was left out, since without a U no p, d or f shell of arsenic or a heavier element makes up 5% of either band edge.

#### Which transitions are allowed

A transition's oscillator strength along an axis is f = ΔE |r|² / (ħ²/2m), with r the dipole between its two states, read from VASP's file WAVEDER. It is added up over degenerate levels, for one spin. ħ²/2m is 3.810 eV Å². Here and below, physical constants are CODATA's. V1 is the highest filled band and C1 the lowest empty one. Here a transition counts as allowed if f reaches 0.05 along some axis, as forbidden if it stays under 0.001, and as weak in between. These are the lowest at the points of the further run, among those from at most the 11 highest filled bands to at most the 7 lowest empty ones, with r²SCAN+rVV10+U's own energies.

At (0, 0.333, 0):

| ΔE (eV) | Spin | From | To | r² along x, y, z (Å²) | f along x | f along y | f along z | Kind |
| --- | --- | --- | --- | --- | --- | --- | --- | --- |
| 2.112 | 2 | V1 (O p 66% and Cu d 24%) | C1 (Cu d 58%, V d 27% and O p 11%) | 0.0009, 0.0017, 0.0180 | 0.0005 | 0.0010 | 0.0100 | weak |
| 2.150 | 1 | V1 (O p 68% and Cu d 22%) | C1 (Cu d 58% and V d 28%) | 0.0019, 0.0023, 0.0095 | 0.0011 | 0.0013 | 0.0053 | weak |
| 2.239 | 1 | V1 (O p 68% and Cu d 22%) | C2 (Cu d 58%, V d 25% and O p 12%) | 0.0147, 0.0388, 0.0011 | 0.0086 | 0.0228 | 0.0007 | weak |
| 2.289 | 2 | V1 (O p 66% and Cu d 24%) | C2 (Cu d 44%, V d 39% and O p 11%) | 0.0020, 0.0002, 0.0287 | 0.0012 | 0.0001 | 0.0172 | weak |
| 2.352 | 1 | V1 (O p 68% and Cu d 22%) | C3 (Cu d 53%, V d 31% and O p 12%) | 0.0002, 0.0015, 0.0395 | 0.0001 | 0.0009 | 0.0244 | weak |
| 2.420 | 1 | V1 (O p 68% and Cu d 22%) | C4 (Cu d 53%, V d 32% and O p 10%) | 0.0042, 0.0005, 0.0095 | 0.0027 | 0.0003 | 0.0060 | weak |
| 2.518 | 1 | V2 (O p 73% and Cu d 22%) | C1 (Cu d 58% and V d 28%) | 0.0002, 0.0006, 0.0043 | 0.0001 | 0.0004 | 0.0029 | weak |
| 2.556 | 2 | V2 (O p 77% and Cu d 18%) | C1 (Cu d 58%, V d 27% and O p 11%) | 0.0025, 0.0117, 0.0761 | 0.0017 | 0.0078 | 0.0510 | allowed |
| 2.607 | 1 | V2 (O p 73% and Cu d 22%) | C2 (Cu d 58%, V d 25% and O p 12%) | 0.0000, 0.0044, 0.0397 | 0.0000 | 0.0030 | 0.0272 | weak |
| 2.618 | 1 | V3 (O p 83% and Cu d 12%) | C1 (Cu d 58% and V d 28%) | 0.0360, 0.0139, 0.0768 | 0.0247 | 0.0096 | 0.0528 | allowed |
| 2.660 | 2 | V3 (O p 86%) | C1 (Cu d 58%, V d 27% and O p 11%) | 0.0070, 0.0043, 0.0001 | 0.0049 | 0.0030 | 0.0000 | weak |
| 2.704 | 1 | V4 (O p 88%) | C1 (Cu d 58% and V d 28%) | 0.0051, 0.0005, 0.0087 | 0.0036 | 0.0004 | 0.0062 | weak |

At Γ:

| ΔE (eV) | Spin | From | To | r² along x, y, z (Å²) | f along x | f along y | f along z | Kind |
| --- | --- | --- | --- | --- | --- | --- | --- | --- |
| 2.135 | 2 | V1 (O p 68% and Cu d 24%) | C1 (Cu d 57%, V d 26% and O p 12%) | 0.0018, 0.0001, 0.0038 | 0.0010 | 0.0000 | 0.0021 | weak |
| 2.229 | 1 | V1 (O p 70% and Cu d 21%) | C1 (Cu d 57%, V d 27% and O p 11%) | 0.0058, 0.0002, 0.0078 | 0.0034 | 0.0001 | 0.0045 | weak |
| 2.332 | 2 | V1 (O p 68% and Cu d 24%) | C2 (Cu d 46%, V d 36% and O p 13%) | 0.0000, 0.0002, 0.0003 | 0.0000 | 0.0001 | 0.0002 | forbidden |
| 2.345 | 1 | V1 (O p 70% and Cu d 21%) | C2 (Cu d 58%, V d 24% and O p 13%) | 0.0275, 0.0190, 0.0015 | 0.0169 | 0.0117 | 0.0009 | weak |
| 2.404 | 1 | V1 (O p 70% and Cu d 21%) | C3 (Cu d 61%, V d 23% and O p 12%) | 0.0003, 0.0000, 0.0008 | 0.0002 | 0.0000 | 0.0005 | forbidden |
| 2.475 | 1 | V1 (O p 70% and Cu d 21%) | C4 (Cu d 42%, V d 40% and O p 14%) | 0.0016, 0.0008, 0.0003 | 0.0010 | 0.0005 | 0.0002 | weak |
| 2.527 | 2 | V2 (O p 77% and Cu d 18%) | C1 (Cu d 57%, V d 26% and O p 12%) | 0.0001, 0.0018, 0.0719 | 0.0001 | 0.0012 | 0.0477 | weak |
| 2.645 | 1 | V2 (O p 74% and Cu d 20%) | C1 (Cu d 57%, V d 27% and O p 11%) | 0.0004, 0.0000, 0.0005 | 0.0003 | 0.0000 | 0.0003 | forbidden |
| 2.651 | 2 | V1 (O p 68% and Cu d 24%) | C3 (V d 81% and O p 11%) | 0.0006, 0.0149, 0.0068 | 0.0004 | 0.0104 | 0.0047 | weak |
| 2.699 | 2 | V3 (O p 85% and Cu d 11%) | C1 (Cu d 57%, V d 26% and O p 12%) | 0.0002, 0.0005, 0.0001 | 0.0001 | 0.0004 | 0.0001 | forbidden |
| 2.704 | 1 | V1 (O p 70% and Cu d 21%) | C5 (V d 78% and O p 13%) | 0.0001, 0.0358, 0.0085 | 0.0000 | 0.0254 | 0.0060 | weak |
| 2.724 | 2 | V2 (O p 77% and Cu d 18%) | C2 (Cu d 46%, V d 36% and O p 13%) | 0.0573, 0.0099, 0.1492 | 0.0410 | 0.0071 | 0.1066 | allowed |

At (0.2, 0.5, 0.5):

| ΔE (eV) | Spin | From | To | r² along x, y, z (Å²) | f along x | f along y | f along z | Kind |
| --- | --- | --- | --- | --- | --- | --- | --- | --- |
| 2.253 | 2 | V1 (O p 65% and Cu d 25%) | C1 (Cu d 61%, V d 24% and O p 10%) | 0.0036, 0.0026, 0.0168 | 0.0021 | 0.0015 | 0.0099 | weak |
| 2.281 | 1 | V1 (O p 68% and Cu d 23%) | C1 (Cu d 59%, V d 26% and O p 11%) | 0.0012, 0.0026, 0.0116 | 0.0007 | 0.0015 | 0.0069 | weak |
| 2.360 | 1 | V1 (O p 68% and Cu d 23%) | C2 (Cu d 60%, V d 24% and O p 11%) | 0.0168, 0.0218, 0.0014 | 0.0104 | 0.0135 | 0.0009 | weak |
| 2.428 | 1 | V1 (O p 68% and Cu d 23%) | C3 (Cu d 62%, V d 23% and O p 11%) | 0.0065, 0.0050, 0.0099 | 0.0041 | 0.0032 | 0.0063 | weak |
| 2.464 | 2 | V1 (O p 65% and Cu d 25%) | C2 (Cu d 47%, V d 35% and O p 13%) | 0.0045, 0.0006, 0.0007 | 0.0029 | 0.0004 | 0.0004 | weak |
| 2.568 | 1 | V1 (O p 68% and Cu d 23%) | C4 (Cu d 51%, V d 33% and O p 12%) | 0.0018, 0.0005, 0.0035 | 0.0012 | 0.0003 | 0.0023 | weak |
| 2.611 | 1 | V2 (O p 70% and Cu d 24%) | C1 (Cu d 59%, V d 26% and O p 11%) | 0.0048, 0.0021, 0.0083 | 0.0033 | 0.0014 | 0.0057 | weak |
| 2.638 | 2 | V2 (O p 70% and Cu d 24%) | C1 (Cu d 61%, V d 24% and O p 10%) | 0.0075, 0.0035, 0.0635 | 0.0052 | 0.0024 | 0.0440 | weak |
| 2.686 | 2 | V3 (O p 85%) | C1 (Cu d 61%, V d 24% and O p 10%) | 0.0006, 0.0012, 0.0019 | 0.0004 | 0.0008 | 0.0013 | weak |
| 2.690 | 1 | V2 (O p 70% and Cu d 24%) | C2 (Cu d 60%, V d 24% and O p 11%) | 0.0007, 0.0016, 0.0266 | 0.0005 | 0.0011 | 0.0188 | weak |
| 2.695 | 1 | V3 (O p 79% and Cu d 16%) | C1 (Cu d 59%, V d 26% and O p 11%) | 0.0361, 0.0100, 0.0767 | 0.0255 | 0.0070 | 0.0542 | allowed |
| 2.752 | 2 | V4 (O p 85%) | C1 (Cu d 61%, V d 24% and O p 10%) | 0.0024, 0.0015, 0.0015 | 0.0017 | 0.0011 | 0.0011 | weak |

The lowest transition, at (0, 0.333, 0), goes from O p 66% and Cu d 24% to Cu d 58%, V d 27% and O p 11%. It is weak, with f = 0.010 along z. The lowest allowed one at the points listed lies 0.444 eV higher, at (0, 0.333, 0).

#### The spectrum

These are rows of VASP's imaginary part, every 0.1 eV and then every 0.5, on the 4×3×1 mesh, from just under the gap, before any shift.

```
  frequency dependent IMAGINARY DIELECTRIC FUNCTION (independent particle, no local field effects) density-density
     E(ev)      X         Y         Z
    1.900000    0.000016    0.000022    0.000208
    2.000000    0.000620    0.000808    0.005955
    2.100000    0.005683    0.008597    0.026697
    2.200000    0.023140    0.036897    0.040502
    2.300000    0.045648    0.054380    0.077743
    2.400000    0.048252    0.053705    0.094049
    2.500000    0.058125    0.063419    0.266963
    2.600000    0.132720    0.130106    0.615550
    2.700000    0.303360    0.259366    1.070287
    2.800000    0.609132    0.533420    1.450490
    2.900000    0.925441    0.875002    1.526806
    3.000000    1.141027    1.227170    1.770473
    3.100000    1.325471    1.659140    2.032905
    3.200000    1.477867    1.944280    2.424653
    3.300000    1.605686    1.970016    2.757039
    3.400000    1.749585    2.010400    3.011677
    3.500000    2.139026    2.335184    3.129692
    3.600000    2.675541    3.027667    3.419419
    3.700000    3.292232    3.515561    3.600370
    3.800000    4.043051    3.995055    4.095697
    3.900000    4.805662    4.408066    4.670008
    4.000000    5.569564    4.709752    5.177338
    4.100000    5.894662    4.911756    5.391512
    4.200000    5.955727    4.851097    5.520824
    4.300000    5.880854    4.853536    5.278835
    4.400000    5.547676    4.612004    5.127859
    4.500000    5.201012    4.535668    4.769849
    4.600000    4.858525    4.281716    4.350588
    4.700000    4.892864    3.848570    4.116543
    4.800000    5.160853    3.651502    4.149554
    4.900000    5.007967    3.795161    4.412053
    5.000000    4.784356    3.848347    4.869067
    5.100000    4.822294    3.979597    5.365092
    5.200000    4.816343    4.114664    5.548490
    5.300000    5.070963    4.091456    5.524298
    5.400000    5.435285    4.195117    5.517156
    5.500000    5.132658    4.405362    5.597485
    5.600000    5.056212    4.425563    5.964810
    5.700000    5.003473    4.538050    6.474310
    5.800000    4.911301    4.530010    6.411278
    5.900000    4.941408    4.534855    6.456663
    6.000000    4.925894    4.500451    6.869235
    6.100000    4.894098    4.449357    6.728216
    6.200000    4.981237    4.345544    6.370681
    6.300000    4.838861    4.123569    6.181161
    6.400000    4.808159    3.921269    6.145847
    6.500000    5.004758    3.849225    5.850676
    6.600000    5.250930    3.973852    5.724524
    6.700000    5.412732    4.198457    5.726485
    6.800000    5.540607    4.335531    5.647675
    6.900000    5.742978    4.249716    5.514993
    7.000000    6.046230    4.115764    5.545695
    7.100000    6.321443    4.171168    5.614768
    7.200000    6.660468    4.403445    5.647955
    7.300000    6.962730    4.504026    5.310548
    7.400000    6.881153    4.528478    5.132104
    7.500000    6.445113    4.642619    5.282740
    7.600000    5.985910    4.659291    5.513623
    7.700000    5.409061    4.599683    5.480569
    7.800000    4.867238    4.597622    5.035393
    7.900000    4.416974    4.698642    4.605740
    8.000000    4.136906    4.676616    4.308234
    8.100000    3.986868    4.450613    3.995053
    8.200000    3.762455    4.192248    3.756063
    8.300000    3.498896    3.775087    3.620565
    8.400000    3.318224    3.443298    3.590044
    8.500000    3.228286    3.256498    3.538132
    8.600000    3.170232    3.113804    3.382301
    8.700000    3.136951    3.116200    3.361550
    8.800000    3.088002    3.154845    3.366553
    8.900000    2.955738    3.241073    3.300223
    9.000000    2.726090    3.263986    3.243398
    9.100000    2.603627    3.449017    3.198766
    9.200000    2.597508    3.607786    3.072292
    9.300000    2.594891    3.640362    2.860982
    9.400000    2.534299    3.502999    2.671066
    9.500000    2.547978    3.337559    2.565230
    9.600000    2.502586    3.254550    2.515905
    9.700000    2.472550    3.218191    2.445094
    9.800000    2.472822    3.250199    2.359655
    9.900000    2.466065    3.181095    2.287111
   10.000000    2.412375    3.115704    2.314728
   10.100000    2.281241    3.027669    2.356146
   10.200000    2.168034    2.966292    2.310939
   10.300000    2.112015    2.783554    2.204421
   10.400000    2.097302    2.546799    2.122417
   10.500000    2.112663    2.476939    2.070922
   10.600000    2.061969    2.464197    1.992329
   10.700000    2.033584    2.456492    2.015170
   10.800000    2.003435    2.462107    2.004944
   10.900000    1.975522    2.391888    1.996618
   11.000000    1.885009    2.332036    2.022074
   11.100000    1.836492    2.286287    2.036685
   11.200000    1.848199    2.060281    1.979546
   11.300000    1.836718    1.955389    1.909160
   11.400000    1.821320    1.967685    1.955491
   11.500000    1.810902    1.989205    1.963875
   11.600000    1.726635    2.056328    1.918267
   11.700000    1.781981    2.158272    1.963933
   11.800000    1.778318    2.175701    2.004632
   11.900000    1.712423    2.082827    1.995052
   12.000000    1.714242    1.976189    1.924598
   12.100000    1.794338    1.909151    1.788991
   12.500000    1.765975    1.639463    1.622107
   13.000000    1.610112    1.558845    1.577552
   13.500000    1.470526    1.302397    1.620307
   14.000000    1.316442    1.270504    1.255492
   14.500000    1.220768    1.247384    1.156184
   15.000000    1.280674    1.227847    1.198593
   15.500000    1.178362    1.205715    1.140085
   16.000000    1.202010    1.301767    1.279668
   16.500000    1.208521    1.295434    1.309852
   17.000000    1.314651    1.364879    1.239120
   17.500000    1.236009    1.255954    1.265577
   18.000000    1.245531    1.308954    1.269762
   18.500000    1.332429    1.258413    1.292059
   19.000000    1.316789    1.259485    1.286657
   19.500000    1.288675    1.285373    1.216278
   20.000000    1.129262    1.250788    1.173344
   20.500000    1.252694    1.426125    1.222212
   21.000000    1.314185    1.377802    1.315996
   21.500000    1.169051    1.083027    1.136508
   22.000000    1.058755    1.057996    1.038929
```

Every transition under 30 eV was moved up by the 0.866 eV that brings the gap to HSE06's, with its dipole kept, and ε₁ was found again. That takes the mean static permittivity from 5.20 to 4.69, with principal values from 4.45 to 4.94.

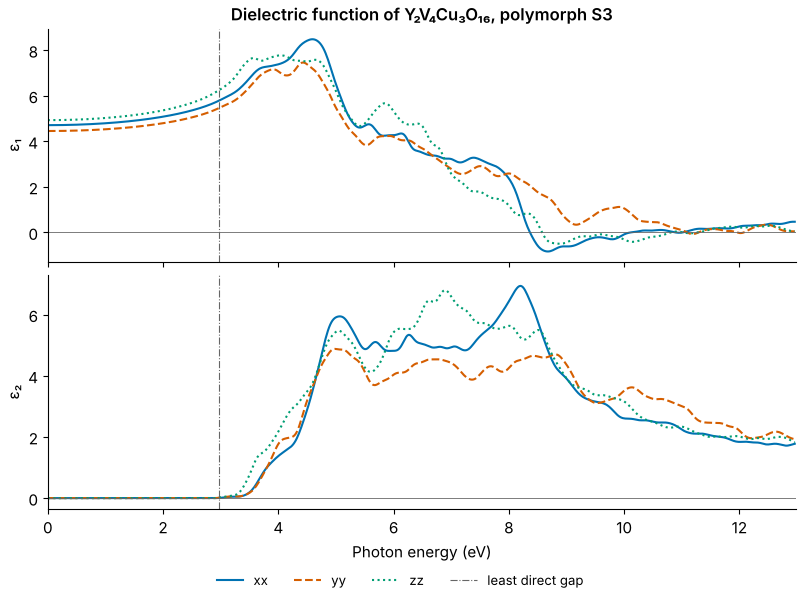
The real (top) and imaginary (bottom) diagonal parts of the dielectric tensor from independent transitions in r²SCAN+rVV10+U, moved up by 0.87 eV to HSE06's gap, smoothed by 0.05 eV.

The table gives the tensor that results, in the axes above, each value as a mean over 0.02 eV. The complex index is n + ik = √ε, the absorption coefficient is α = 4πk/λ, and the reflectance face on is |(√ε − 1)/(√ε + 1)|². In the table n, k and α are those of the mean of the tensor's diagonal, and R is the mean over its three principal polarisations.

| Energy (eV) | ε₁ xx | ε₁ yy | ε₁ zz | ε₁ xy | ε₁ xz | ε₁ yz | ε₂ xx | ε₂ yy | ε₂ zz | ε₂ xy | ε₂ xz | ε₂ yz | n | k | α (1/µm) | R (%) |
| --- | --- | --- | --- | --- | --- | --- | --- | --- | --- | --- | --- | --- | --- | --- | --- | --- |
| 0.0 | 4.71 | 4.45 | 4.93 | 0.01 | -0.05 | 0.03 | 0.00 | 0.00 | 0.00 | 0.00 | 0.00 | 0.00 | 2.167 | 0.000 | 0.00 | 13.6 |
| 0.5 | 4.73 | 4.47 | 4.95 | 0.01 | -0.05 | 0.03 | 0.00 | 0.00 | 0.00 | 0.00 | 0.00 | 0.00 | 2.171 | 0.000 | 0.00 | 13.6 |
| 1.0 | 4.79 | 4.53 | 5.02 | 0.01 | -0.05 | 0.03 | 0.00 | 0.00 | 0.00 | 0.00 | 0.00 | 0.00 | 2.186 | 0.000 | 0.00 | 13.8 |
| 1.5 | 4.90 | 4.63 | 5.15 | 0.01 | -0.06 | 0.03 | 0.00 | 0.00 | 0.00 | 0.00 | 0.00 | 0.00 | 2.212 | 0.000 | 0.00 | 14.2 |
| 2.0 | 5.08 | 4.79 | 5.36 | 0.01 | -0.06 | 0.03 | 0.00 | 0.00 | 0.00 | 0.00 | 0.00 | 0.00 | 2.253 | 0.000 | 0.00 | 14.8 |
| 2.1 | 5.12 | 4.83 | 5.41 | 0.01 | -0.06 | 0.03 | 0.00 | 0.00 | 0.00 | 0.00 | 0.00 | 0.00 | 2.263 | 0.000 | 0.00 | 15.0 |
| 2.2 | 5.17 | 4.88 | 5.47 | 0.01 | -0.06 | 0.03 | 0.00 | 0.00 | 0.00 | 0.00 | 0.00 | 0.00 | 2.275 | 0.000 | 0.00 | 15.1 |
| 2.3 | 5.23 | 4.93 | 5.53 | 0.01 | -0.07 | 0.03 | 0.00 | 0.00 | 0.00 | 0.00 | 0.00 | 0.00 | 2.287 | 0.000 | 0.00 | 15.3 |
| 2.4 | 5.29 | 4.99 | 5.60 | 0.01 | -0.07 | 0.03 | 0.00 | 0.00 | 0.00 | 0.00 | 0.00 | 0.00 | 2.301 | 0.000 | 0.00 | 15.5 |
| 2.5 | 5.35 | 5.05 | 5.68 | 0.01 | -0.07 | 0.03 | 0.00 | 0.00 | 0.00 | 0.00 | 0.00 | 0.00 | 2.315 | 0.000 | 0.00 | 15.7 |
| 2.6 | 5.42 | 5.11 | 5.77 | 0.01 | -0.07 | 0.03 | 0.00 | 0.00 | 0.00 | 0.00 | 0.00 | 0.00 | 2.332 | 0.000 | 0.00 | 16.0 |
| 2.7 | 5.50 | 5.19 | 5.88 | 0.01 | -0.07 | 0.03 | 0.00 | 0.00 | 0.00 | 0.00 | 0.00 | 0.00 | 2.350 | 0.000 | 0.00 | 16.2 |
| 2.8 | 5.59 | 5.28 | 5.99 | 0.01 | -0.08 | 0.04 | 0.00 | 0.00 | 0.00 | 0.00 | 0.00 | 0.00 | 2.371 | 0.000 | 0.00 | 16.5 |
| 2.9 | 5.70 | 5.38 | 6.13 | 0.01 | -0.08 | 0.04 | 0.00 | 0.00 | 0.00 | 0.00 | 0.00 | 0.00 | 2.395 | 0.000 | 0.00 | 16.9 |
| 3.0 | 5.82 | 5.49 | 6.28 | 0.02 | -0.08 | 0.04 | 0.01 | 0.02 | 0.03 | 0.00 | -0.01 | 0.01 | 2.422 | 0.004 | 0.12 | 17.2 |
| 3.1 | 5.95 | 5.61 | 6.46 | 0.01 | -0.08 | 0.04 | 0.03 | 0.05 | 0.05 | 0.02 | 0.00 | 0.01 | 2.450 | 0.009 | 0.28 | 17.6 |
| 3.2 | 6.07 | 5.72 | 6.67 | -0.02 | -0.09 | 0.03 | 0.05 | 0.06 | 0.08 | 0.03 | 0.00 | 0.02 | 2.481 | 0.013 | 0.41 | 18.1 |
| 3.3 | 6.24 | 5.88 | 6.98 | -0.05 | -0.10 | 0.04 | 0.04 | 0.05 | 0.12 | 0.02 | 0.00 | 0.01 | 2.524 | 0.014 | 0.47 | 18.7 |
| 3.4 | 6.48 | 6.11 | 7.36 | -0.09 | -0.12 | 0.07 | 0.08 | 0.08 | 0.38 | -0.01 | -0.02 | 0.03 | 2.579 | 0.035 | 1.20 | 19.4 |
| 3.5 | 6.76 | 6.37 | 7.60 | -0.11 | -0.08 | 0.04 | 0.17 | 0.16 | 0.74 | -0.05 | -0.02 | 0.11 | 2.629 | 0.068 | 2.43 | 20.2 |
| 3.6 | 7.06 | 6.68 | 7.68 | -0.15 | -0.16 | -0.05 | 0.40 | 0.33 | 1.26 | -0.14 | 0.02 | 0.13 | 2.675 | 0.124 | 4.52 | 20.9 |
| 3.7 | 7.23 | 6.93 | 7.49 | -0.07 | -0.18 | -0.13 | 0.73 | 0.65 | 1.46 | -0.30 | -0.13 | 0.11 | 2.692 | 0.175 | 6.58 | 21.2 |
| 3.8 | 7.27 | 7.07 | 7.61 | 0.14 | -0.04 | -0.23 | 1.02 | 1.00 | 1.59 | -0.35 | -0.15 | 0.06 | 2.714 | 0.221 | 8.52 | 21.6 |
| 3.9 | 7.32 | 7.18 | 7.70 | 0.34 | 0.05 | -0.35 | 1.20 | 1.37 | 1.87 | -0.19 | -0.09 | -0.11 | 2.734 | 0.271 | 10.69 | 22.0 |
| 4.0 | 7.37 | 7.08 | 7.77 | 0.30 | 0.06 | -0.25 | 1.38 | 1.81 | 2.16 | 0.00 | 0.07 | -0.40 | 2.741 | 0.326 | 13.20 | 22.2 |
| 4.1 | 7.46 | 6.88 | 7.76 | 0.23 | -0.10 | 0.06 | 1.52 | 1.94 | 2.54 | 0.07 | 0.17 | -0.50 | 2.739 | 0.365 | 15.18 | 22.4 |
| 4.2 | 7.63 | 6.89 | 7.65 | 0.16 | -0.22 | 0.32 | 1.64 | 1.98 | 2.86 | 0.08 | 0.09 | -0.34 | 2.746 | 0.393 | 16.74 | 22.6 |
| 4.3 | 7.95 | 7.15 | 7.51 | 0.17 | -0.33 | 0.34 | 1.84 | 2.03 | 3.01 | 0.11 | 0.02 | -0.07 | 2.776 | 0.414 | 18.03 | 23.1 |
| 4.4 | 8.27 | 7.50 | 7.55 | 0.07 | -0.35 | 0.18 | 2.32 | 2.57 | 3.25 | 0.17 | -0.20 | 0.03 | 2.829 | 0.479 | 21.38 | 24.0 |
| 4.5 | 8.42 | 7.39 | 7.47 | -0.02 | -0.20 | 0.12 | 2.88 | 3.23 | 3.49 | 0.13 | -0.33 | 0.04 | 2.842 | 0.562 | 25.65 | 24.6 |
| 4.6 | 8.50 | 7.18 | 7.57 | -0.06 | -0.04 | -0.04 | 3.54 | 3.65 | 3.74 | 0.02 | -0.36 | 0.02 | 2.856 | 0.638 | 29.74 | 25.2 |
| 4.7 | 8.39 | 6.92 | 7.57 | -0.06 | 0.14 | -0.05 | 4.29 | 4.17 | 4.29 | -0.03 | -0.28 | -0.19 | 2.859 | 0.743 | 35.40 | 26.0 |
| 4.8 | 8.03 | 6.47 | 7.28 | -0.07 | 0.19 | 0.03 | 5.09 | 4.51 | 4.88 | -0.19 | -0.12 | -0.29 | 2.826 | 0.854 | 41.55 | 26.4 |
| 4.9 | 7.29 | 6.03 | 6.72 | 0.16 | 0.17 | 0.25 | 5.73 | 4.83 | 5.25 | -0.34 | -0.03 | -0.38 | 2.756 | 0.956 | 47.48 | 26.6 |
| 5.0 | 6.48 | 5.43 | 6.22 | 0.47 | 0.22 | 0.39 | 5.93 | 4.88 | 5.46 | -0.26 | 0.13 | -0.26 | 2.661 | 1.019 | 51.64 | 26.3 |
| 5.1 | 5.81 | 5.08 | 5.57 | 0.64 | 0.01 | 0.56 | 5.96 | 4.86 | 5.46 | 0.13 | 0.33 | -0.16 | 2.569 | 1.056 | 54.59 | 25.8 |
| 5.2 | 5.16 | 4.60 | 5.20 | 0.43 | -0.22 | 0.59 | 5.77 | 4.79 | 5.22 | 0.40 | 0.27 | 0.18 | 2.474 | 1.064 | 56.07 | 25.0 |
| 5.3 | 4.77 | 4.36 | 4.85 | 0.25 | -0.34 | 0.37 | 5.45 | 4.58 | 5.04 | 0.51 | 0.18 | 0.31 | 2.399 | 1.047 | 56.24 | 24.1 |
| 5.4 | 4.55 | 4.06 | 4.63 | 0.01 | -0.47 | 0.21 | 5.07 | 4.49 | 4.63 | 0.52 | 0.05 | 0.36 | 2.333 | 1.013 | 55.45 | 23.1 |
| 5.5 | 4.69 | 3.79 | 4.75 | -0.15 | -0.49 | 0.00 | 4.82 | 4.13 | 4.24 | 0.38 | -0.21 | 0.29 | 2.307 | 0.953 | 53.12 | 22.1 |
| 5.6 | 4.79 | 3.89 | 5.08 | -0.14 | -0.32 | -0.03 | 5.00 | 3.73 | 4.09 | 0.30 | -0.35 | 0.07 | 2.329 | 0.917 | 52.05 | 21.8 |
| 5.7 | 4.44 | 4.17 | 5.42 | -0.24 | -0.21 | 0.11 | 5.16 | 3.68 | 4.23 | 0.28 | -0.34 | 0.02 | 2.352 | 0.925 | 53.46 | 22.2 |
| 5.8 | 4.21 | 4.23 | 5.64 | -0.26 | -0.13 | 0.12 | 4.90 | 3.83 | 4.52 | 0.15 | -0.38 | 0.03 | 2.360 | 0.935 | 54.99 | 22.4 |
| 5.9 | 4.27 | 4.24 | 5.68 | -0.26 | 0.00 | 0.20 | 4.80 | 3.88 | 5.09 | 0.09 | -0.34 | 0.01 | 2.379 | 0.964 | 57.66 | 22.9 |
| 6.0 | 4.25 | 4.21 | 5.31 | -0.24 | 0.07 | 0.27 | 4.82 | 4.05 | 5.45 | 0.00 | -0.22 | 0.07 | 2.367 | 1.008 | 61.27 | 23.3 |
| 6.1 | 4.34 | 4.05 | 4.96 | -0.21 | -0.07 | 0.28 | 4.84 | 4.11 | 5.56 | -0.08 | -0.10 | 0.18 | 2.348 | 1.030 | 63.69 | 23.4 |
| 6.2 | 4.32 | 4.04 | 4.76 | -0.09 | -0.14 | 0.22 | 5.25 | 4.10 | 5.51 | -0.15 | -0.25 | 0.26 | 2.343 | 1.057 | 66.43 | 23.7 |
| 6.3 | 3.72 | 4.04 | 4.70 | -0.03 | -0.06 | 0.12 | 5.36 | 4.28 | 5.53 | -0.09 | -0.28 | 0.30 | 2.313 | 1.093 | 69.82 | 23.9 |
| 6.4 | 3.58 | 3.82 | 4.80 | 0.02 | -0.07 | 0.04 | 5.07 | 4.42 | 5.68 | -0.10 | -0.31 | 0.21 | 2.297 | 1.101 | 71.40 | 23.9 |
| 6.5 | 3.50 | 3.69 | 4.72 | 0.08 | 0.05 | 0.12 | 5.05 | 4.43 | 6.14 | -0.04 | -0.36 | 0.15 | 2.293 | 1.136 | 74.82 | 24.3 |
| 6.6 | 3.39 | 3.51 | 4.17 | 0.08 | 0.12 | 0.16 | 4.97 | 4.55 | 6.54 | 0.01 | -0.27 | 0.23 | 2.258 | 1.185 | 79.28 | 24.7 |
| 6.7 | 3.38 | 3.32 | 3.80 | 0.07 | 0.13 | 0.17 | 4.90 | 4.53 | 6.34 | 0.08 | -0.19 | 0.24 | 2.215 | 1.186 | 80.53 | 24.4 |
| 6.8 | 3.32 | 3.14 | 3.73 | 0.01 | 0.07 | 0.20 | 4.97 | 4.55 | 6.62 | 0.09 | -0.15 | 0.40 | 2.209 | 1.218 | 83.93 | 24.8 |
| 6.9 | 3.22 | 2.96 | 3.08 | 0.02 | 0.02 | 0.03 | 4.88 | 4.49 | 6.86 | 0.08 | -0.17 | 0.54 | 2.158 | 1.254 | 87.66 | 25.0 |
| 7.0 | 3.25 | 2.78 | 2.53 | 0.00 | 0.03 | -0.18 | 4.94 | 4.43 | 6.58 | 0.17 | -0.19 | 0.47 | 2.108 | 1.261 | 89.47 | 24.9 |
| 7.1 | 3.08 | 2.60 | 2.32 | -0.14 | -0.01 | -0.21 | 4.96 | 4.28 | 6.31 | 0.15 | -0.19 | 0.38 | 2.061 | 1.258 | 90.52 | 24.6 |
| 7.2 | 3.07 | 2.54 | 2.17 | -0.16 | -0.07 | -0.30 | 4.82 | 4.05 | 6.19 | 0.02 | -0.25 | 0.37 | 2.031 | 1.236 | 90.23 | 24.1 |
| 7.3 | 3.22 | 2.64 | 1.88 | -0.11 | -0.05 | -0.39 | 4.84 | 3.89 | 6.08 | -0.02 | -0.43 | 0.26 | 2.019 | 1.223 | 90.45 | 23.9 |
| 7.4 | 3.30 | 2.82 | 1.78 | -0.08 | 0.19 | -0.38 | 5.08 | 3.86 | 5.76 | -0.02 | -0.52 | 0.14 | 2.024 | 1.210 | 90.78 | 23.8 |
| 7.5 | 3.20 | 2.94 | 1.80 | -0.07 | 0.36 | -0.36 | 5.30 | 4.05 | 5.72 | -0.06 | -0.37 | 0.13 | 2.040 | 1.231 | 93.56 | 24.3 |
| 7.6 | 3.07 | 2.83 | 1.65 | 0.00 | 0.36 | -0.46 | 5.46 | 4.25 | 5.73 | -0.04 | -0.23 | 0.10 | 2.031 | 1.267 | 97.60 | 25.0 |
| 7.7 | 2.98 | 2.60 | 1.49 | -0.05 | 0.30 | -0.53 | 5.60 | 4.34 | 5.58 | -0.01 | -0.20 | -0.09 | 2.005 | 1.290 | 100.67 | 25.2 |
| 7.8 | 2.88 | 2.44 | 1.49 | -0.03 | 0.37 | -0.46 | 5.85 | 4.19 | 5.52 | -0.07 | -0.22 | -0.25 | 1.991 | 1.303 | 102.99 | 25.3 |
| 7.9 | 2.67 | 2.52 | 1.40 | 0.00 | 0.44 | -0.37 | 6.13 | 4.11 | 5.56 | -0.02 | -0.14 | -0.38 | 1.988 | 1.325 | 106.06 | 25.6 |
| 8.0 | 2.39 | 2.61 | 1.21 | -0.03 | 0.49 | -0.25 | 6.43 | 4.24 | 5.65 | -0.09 | -0.07 | -0.47 | 1.986 | 1.369 | 111.04 | 26.4 |
| 8.1 | 1.94 | 2.49 | 0.82 | 0.09 | 0.52 | -0.02 | 6.77 | 4.47 | 5.55 | -0.08 | 0.13 | -0.57 | 1.951 | 1.434 | 117.74 | 27.6 |
| 8.2 | 1.19 | 2.30 | 0.74 | 0.06 | 0.38 | 0.15 | 7.00 | 4.51 | 5.21 | 0.00 | 0.26 | -0.40 | 1.892 | 1.473 | 122.41 | 28.1 |
| 8.3 | 0.34 | 2.19 | 0.85 | 0.08 | 0.26 | 0.14 | 6.74 | 4.58 | 5.17 | -0.05 | 0.34 | -0.36 | 1.835 | 1.497 | 125.95 | 28.6 |
| 8.4 | -0.18 | 1.98 | 0.80 | 0.17 | 0.03 | 0.25 | 6.31 | 4.66 | 5.36 | -0.02 | 0.34 | -0.33 | 1.786 | 1.524 | 129.73 | 29.3 |
| 8.5 | -0.62 | 1.75 | 0.41 | 0.21 | -0.04 | 0.31 | 5.80 | 4.63 | 5.54 | 0.15 | 0.13 | -0.30 | 1.712 | 1.554 | 133.89 | 30.2 |
| 8.6 | -0.81 | 1.62 | -0.16 | 0.05 | 0.03 | 0.48 | 5.22 | 4.58 | 5.36 | 0.25 | 0.11 | -0.18 | 1.625 | 1.556 | 135.60 | 30.7 |
| 8.7 | -0.85 | 1.51 | -0.45 | -0.01 | 0.01 | 0.44 | 4.71 | 4.62 | 4.88 | 0.20 | 0.13 | 0.07 | 1.550 | 1.527 | 134.68 | 30.7 |
| 8.8 | -0.74 | 1.25 | -0.48 | -0.06 | -0.07 | 0.29 | 4.30 | 4.72 | 4.50 | 0.22 | 0.11 | 0.11 | 1.503 | 1.499 | 133.71 | 30.2 |
| 8.9 | -0.61 | 0.85 | -0.51 | -0.13 | -0.08 | 0.28 | 4.09 | 4.63 | 4.20 | 0.19 | 0.02 | 0.10 | 1.452 | 1.483 | 133.76 | 29.9 |
| 9.0 | -0.62 | 0.58 | -0.44 | -0.19 | -0.11 | 0.27 | 3.92 | 4.36 | 3.90 | 0.15 | -0.01 | 0.18 | 1.397 | 1.453 | 132.58 | 29.4 |
| 9.1 | -0.61 | 0.36 | -0.32 | -0.21 | -0.12 | 0.18 | 3.67 | 4.06 | 3.70 | 0.10 | -0.13 | 0.24 | 1.346 | 1.414 | 130.43 | 28.6 |
| 9.2 | -0.52 | 0.33 | -0.20 | -0.24 | -0.03 | 0.08 | 3.43 | 3.65 | 3.61 | 0.01 | -0.22 | 0.25 | 1.311 | 1.359 | 126.70 | 27.3 |
| 9.3 | -0.37 | 0.47 | -0.15 | -0.18 | 0.08 | 0.00 | 3.28 | 3.36 | 3.58 | -0.06 | -0.27 | 0.19 | 1.301 | 1.309 | 123.38 | 25.9 |
| 9.4 | -0.28 | 0.61 | -0.20 | -0.11 | 0.25 | -0.03 | 3.20 | 3.21 | 3.48 | -0.05 | -0.24 | 0.12 | 1.292 | 1.276 | 121.54 | 25.0 |
| 9.5 | -0.21 | 0.80 | -0.12 | -0.12 | 0.31 | -0.02 | 3.15 | 3.09 | 3.35 | 0.02 | -0.09 | 0.06 | 1.296 | 1.234 | 118.83 | 24.0 |
| 9.6 | -0.21 | 0.95 | -0.07 | -0.22 | 0.29 | -0.02 | 3.12 | 3.12 | 3.37 | 0.01 | -0.02 | 0.03 | 1.311 | 1.222 | 118.91 | 23.8 |
| 9.7 | -0.27 | 1.05 | -0.13 | -0.23 | 0.28 | 0.03 | 3.06 | 3.19 | 3.35 | -0.10 | 0.05 | -0.06 | 1.309 | 1.223 | 120.20 | 24.1 |
| 9.8 | -0.32 | 1.06 | -0.17 | -0.20 | 0.26 | 0.15 | 2.88 | 3.24 | 3.27 | -0.15 | 0.10 | -0.02 | 1.290 | 1.214 | 120.57 | 24.2 |
| 9.9 | -0.23 | 1.14 | -0.20 | -0.19 | 0.23 | 0.14 | 2.67 | 3.33 | 3.24 | -0.22 | 0.15 | 0.05 | 1.289 | 1.195 | 119.87 | 23.8 |
| 10.0 | -0.08 | 1.07 | -0.31 | -0.11 | 0.18 | 0.13 | 2.60 | 3.52 | 3.18 | -0.30 | 0.21 | 0.06 | 1.291 | 1.200 | 121.61 | 23.7 |
| 10.1 | 0.00 | 0.88 | -0.42 | 0.01 | 0.10 | 0.16 | 2.60 | 3.63 | 3.00 | -0.30 | 0.23 | 0.08 | 1.272 | 1.209 | 123.80 | 23.9 |
| 10.2 | 0.02 | 0.63 | -0.41 | 0.07 | 0.01 | 0.17 | 2.57 | 3.61 | 2.79 | -0.27 | 0.22 | 0.13 | 1.238 | 1.206 | 124.68 | 23.9 |
| 10.3 | 0.09 | 0.48 | -0.33 | 0.14 | -0.06 | 0.13 | 2.54 | 3.42 | 2.63 | -0.24 | 0.16 | 0.18 | 1.213 | 1.179 | 123.10 | 23.2 |
| 10.4 | 0.08 | 0.47 | -0.23 | 0.18 | -0.07 | 0.08 | 2.55 | 3.31 | 2.54 | -0.15 | 0.07 | 0.20 | 1.206 | 1.162 | 122.44 | 22.7 |
| 10.5 | 0.08 | 0.45 | -0.19 | 0.16 | -0.03 | 0.02 | 2.49 | 3.23 | 2.50 | -0.13 | 0.04 | 0.18 | 1.196 | 1.147 | 122.05 | 22.3 |
| 10.6 | 0.11 | 0.45 | -0.16 | 0.20 | -0.02 | 0.03 | 2.47 | 3.24 | 2.42 | -0.13 | 0.03 | 0.11 | 1.192 | 1.135 | 121.99 | 22.0 |
| 10.7 | 0.10 | 0.33 | -0.10 | 0.27 | 0.00 | 0.08 | 2.48 | 3.23 | 2.33 | -0.05 | 0.02 | 0.13 | 1.182 | 1.134 | 122.94 | 22.0 |
| 10.8 | 0.04 | 0.25 | 0.00 | 0.21 | -0.03 | 0.06 | 2.45 | 3.16 | 2.29 | 0.05 | 0.02 | 0.18 | 1.169 | 1.126 | 123.27 | 21.9 |
| 10.9 | -0.01 | 0.17 | 0.05 | 0.17 | -0.01 | -0.01 | 2.37 | 3.08 | 2.33 | 0.05 | -0.05 | 0.18 | 1.154 | 1.124 | 124.16 | 21.9 |
| 11.0 | -0.02 | 0.11 | 0.01 | 0.17 | 0.07 | -0.02 | 2.23 | 3.01 | 2.35 | 0.10 | -0.04 | 0.12 | 1.132 | 1.117 | 124.50 | 21.9 |
| 11.1 | 0.05 | -0.02 | -0.04 | 0.09 | 0.08 | 0.00 | 2.14 | 2.93 | 2.28 | 0.13 | 0.02 | 0.11 | 1.107 | 1.108 | 124.66 | 21.9 |
| 11.2 | 0.13 | -0.10 | -0.04 | 0.06 | 0.05 | 0.04 | 2.10 | 2.69 | 2.17 | 0.07 | 0.05 | 0.09 | 1.076 | 1.078 | 122.37 | 21.3 |
| 11.3 | 0.17 | 0.02 | 0.02 | 0.11 | 0.00 | 0.07 | 2.11 | 2.51 | 2.11 | 0.07 | 0.06 | 0.14 | 1.076 | 1.043 | 119.44 | 20.3 |
| 11.4 | 0.15 | 0.11 | 0.04 | 0.08 | 0.00 | 0.02 | 2.10 | 2.47 | 2.03 | 0.11 | 0.01 | 0.16 | 1.073 | 1.026 | 118.51 | 19.8 |
| 11.5 | 0.16 | 0.15 | 0.15 | 0.08 | 0.01 | 0.01 | 2.04 | 2.47 | 1.99 | 0.10 | 0.03 | 0.14 | 1.079 | 1.005 | 117.12 | 19.1 |
| 11.6 | 0.18 | 0.15 | 0.19 | 0.07 | -0.06 | 0.03 | 2.02 | 2.46 | 2.02 | 0.15 | 0.01 | 0.13 | 1.082 | 1.000 | 117.58 | 18.9 |
| 11.7 | 0.19 | 0.09 | 0.20 | -0.01 | -0.04 | 0.04 | 2.00 | 2.46 | 2.00 | 0.17 | -0.09 | 0.16 | 1.077 | 0.999 | 118.44 | 18.9 |
| 11.8 | 0.16 | 0.06 | 0.25 | -0.06 | 0.04 | 0.04 | 1.95 | 2.35 | 2.00 | 0.10 | -0.11 | 0.18 | 1.063 | 0.987 | 118.03 | 18.6 |
| 11.9 | 0.19 | 0.06 | 0.25 | -0.03 | 0.08 | 0.03 | 1.86 | 2.33 | 2.03 | 0.05 | -0.10 | 0.23 | 1.061 | 0.978 | 117.98 | 18.4 |
| 12.0 | 0.27 | -0.05 | 0.21 | 0.00 | 0.10 | -0.05 | 1.83 | 2.22 | 2.02 | 0.06 | -0.08 | 0.24 | 1.041 | 0.971 | 118.04 | 18.4 |
| 12.1 | 0.30 | 0.01 | 0.21 | -0.02 | 0.11 | -0.06 | 1.85 | 2.01 | 1.96 | 0.06 | -0.10 | 0.19 | 1.030 | 0.943 | 115.59 | 17.7 |
| 12.2 | 0.30 | 0.17 | 0.27 | -0.01 | 0.19 | -0.06 | 1.82 | 1.95 | 1.91 | 0.05 | -0.08 | 0.21 | 1.038 | 0.912 | 112.77 | 16.7 |
| 12.3 | 0.33 | 0.26 | 0.29 | 0.01 | 0.19 | -0.09 | 1.82 | 1.98 | 1.98 | 0.06 | 0.00 | 0.18 | 1.059 | 0.910 | 113.40 | 16.4 |
| 12.4 | 0.30 | 0.32 | 0.25 | 0.02 | 0.17 | -0.06 | 1.78 | 2.00 | 1.94 | 0.09 | 0.01 | 0.17 | 1.053 | 0.906 | 113.82 | 16.4 |
| 12.5 | 0.38 | 0.35 | 0.30 | 0.00 | 0.20 | -0.07 | 1.74 | 2.10 | 1.93 | 0.13 | 0.01 | 0.22 | 1.071 | 0.897 | 113.68 | 15.9 |
| 12.6 | 0.39 | 0.27 | 0.29 | -0.05 | 0.21 | -0.16 | 1.79 | 2.18 | 1.99 | 0.15 | 0.07 | 0.24 | 1.078 | 0.920 | 117.47 | 16.5 |
| 12.7 | 0.36 | 0.13 | 0.22 | -0.12 | 0.18 | -0.20 | 1.76 | 2.16 | 2.01 | 0.13 | 0.09 | 0.16 | 1.056 | 0.937 | 120.60 | 17.3 |
| 12.8 | 0.40 | 0.05 | 0.13 | -0.15 | 0.20 | -0.18 | 1.70 | 2.04 | 1.98 | 0.07 | 0.11 | 0.13 | 1.028 | 0.929 | 120.47 | 17.5 |
| 12.9 | 0.48 | 0.05 | 0.05 | -0.14 | 0.19 | -0.18 | 1.74 | 1.95 | 1.88 | 0.00 | 0.16 | 0.11 | 1.015 | 0.915 | 119.66 | 17.4 |
| 13.0 | 0.44 | 0.05 | 0.08 | -0.10 | 0.14 | -0.16 | 1.79 | 1.88 | 1.75 | -0.02 | 0.19 | 0.12 | 1.002 | 0.903 | 119.01 | 17.2 |
| 13.5 | 0.31 | 0.10 | 0.22 | -0.02 | 0.00 | -0.08 | 1.74 | 1.52 | 1.60 | 0.02 | 0.21 | -0.04 | 0.961 | 0.845 | 115.56 | 15.8 |
| 14.0 | 0.30 | 0.19 | 0.36 | -0.03 | -0.03 | -0.14 | 1.53 | 1.48 | 1.58 | -0.03 | 0.05 | 0.01 | 0.958 | 0.797 | 113.12 | 14.4 |
| 14.5 | 0.27 | 0.40 | 0.12 | -0.01 | -0.06 | -0.05 | 1.43 | 1.29 | 1.52 | -0.01 | 0.12 | -0.03 | 0.923 | 0.766 | 112.57 | 13.8 |
| 15.0 | 0.40 | 0.45 | 0.27 | -0.04 | -0.11 | -0.07 | 1.27 | 1.24 | 1.22 | 0.02 | 0.01 | 0.01 | 0.915 | 0.679 | 103.21 | 11.5 |
| 15.5 | 0.50 | 0.53 | 0.41 | -0.07 | -0.06 | -0.08 | 1.22 | 1.20 | 1.06 | -0.05 | 0.04 | -0.01 | 0.932 | 0.623 | 97.82 | 9.6 |
| 16.0 | 0.52 | 0.63 | 0.52 | -0.02 | 0.00 | -0.15 | 1.23 | 1.25 | 1.16 | -0.09 | 0.05 | -0.09 | 0.974 | 0.623 | 101.10 | 9.2 |
| 16.5 | 0.56 | 0.72 | 0.66 | 0.07 | -0.07 | -0.05 | 1.14 | 1.19 | 1.12 | -0.03 | 0.07 | -0.12 | 0.991 | 0.580 | 97.07 | 7.9 |
| 17.0 | 0.67 | 0.73 | 0.67 | 0.03 | -0.06 | 0.05 | 1.21 | 1.29 | 1.27 | -0.01 | -0.03 | -0.13 | 1.030 | 0.609 | 105.00 | 8.3 |
| 17.5 | 0.73 | 0.69 | 0.62 | -0.01 | 0.01 | 0.09 | 1.25 | 1.31 | 1.26 | -0.01 | 0.06 | -0.08 | 1.029 | 0.619 | 109.79 | 8.6 |
| 18.0 | 0.63 | 0.59 | 0.64 | 0.04 | -0.02 | 0.06 | 1.27 | 1.37 | 1.28 | -0.01 | 0.05 | -0.04 | 1.017 | 0.643 | 117.36 | 9.3 |
| 18.5 | 0.64 | 0.61 | 0.59 | 0.05 | -0.08 | 0.05 | 1.25 | 1.25 | 1.28 | 0.04 | 0.03 | 0.02 | 1.003 | 0.627 | 117.60 | 9.0 |
| 19.0 | 0.63 | 0.57 | 0.55 | 0.00 | -0.12 | 0.05 | 1.25 | 1.28 | 1.29 | 0.03 | 0.01 | 0.04 | 0.996 | 0.639 | 123.00 | 9.4 |
| 19.5 | 0.54 | 0.58 | 0.53 | 0.02 | -0.11 | 0.02 | 1.32 | 1.29 | 1.30 | 0.02 | -0.07 | 0.05 | 0.992 | 0.657 | 129.85 | 9.9 |
| 20.0 | 0.50 | 0.55 | 0.45 | -0.02 | -0.04 | 0.00 | 1.32 | 1.28 | 1.28 | 0.00 | -0.08 | 0.06 | 0.971 | 0.666 | 134.96 | 10.3 |
| 20.5 | 0.39 | 0.46 | 0.41 | 0.06 | 0.02 | -0.07 | 1.28 | 1.28 | 1.23 | 0.01 | -0.09 | 0.03 | 0.936 | 0.674 | 140.07 | 10.9 |
| 21.0 | 0.46 | 0.52 | 0.44 | -0.02 | -0.02 | 0.02 | 1.11 | 1.30 | 1.16 | 0.05 | -0.02 | 0.05 | 0.936 | 0.636 | 135.41 | 9.9 |
| 21.5 | 0.46 | 0.38 | 0.46 | -0.01 | 0.02 | -0.13 | 1.31 | 1.45 | 1.28 | 0.04 | -0.01 | -0.03 | 0.962 | 0.700 | 152.50 | 11.4 |
| 22.0 | 0.18 | 0.04 | 0.17 | -0.05 | -0.06 | 0.04 | 1.25 | 1.27 | 1.27 | 0.03 | -0.02 | 0.02 | 0.837 | 0.756 | 168.53 | 15.2 |
| 22.5 | 0.14 | 0.08 | 0.09 | 0.00 | 0.00 | -0.02 | 1.15 | 1.03 | 1.09 | 0.02 | -0.04 | 0.02 | 0.775 | 0.704 | 160.51 | 15.0 |
| 23.0 | 0.15 | 0.07 | 0.08 | -0.03 | 0.00 | -0.04 | 1.02 | 1.06 | 0.99 | 0.04 | -0.02 | 0.02 | 0.752 | 0.683 | 159.23 | 14.9 |

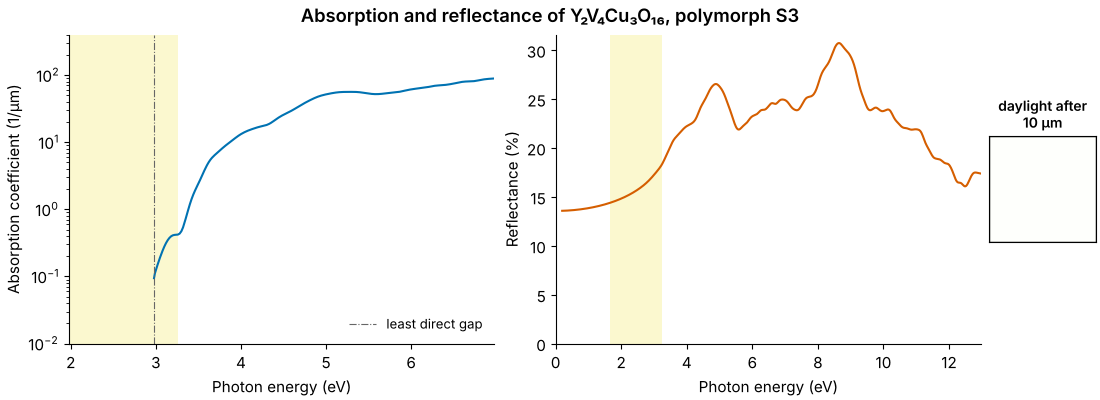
The absorption coefficient of the mean permittivity (left), and the reflectance face on as a mean over polarisations, smoothed by 0.05 eV (middle), moved up by 0.87 eV to HSE06's gap. Yellow marks the visible range. The square is the colour of daylight after 10 µm of the crystal, with no loss to reflection.

Daylight that has passed 10 µm of the crystal has the CIELAB coordinates L* 100, a* -1, b* 2, which is colourless. With no shift it has L* 65, a* 63, b* 109, which is orange. Daylight and the eye are the CIE's standards, D65 and the observer of 1931. Excitons, which are left out, absorb below the gap, and so could colour it.

These are the most prominent peaks of the mean ε₂ between bands below 13 eV, after smoothing by 0.1 eV. The shares are those of the transitions within 0.25 eV of each, by the shells on which they start and end.

| Energy (eV) | ε₂ | Largest shares |
| --- | --- | --- |
| 5.06 | 5.37 | O p → V d 53%, O p → O p 14% and Cu d → V d 10% |
| 8.16 | 5.55 | O p → V d 34%, Cu d → V d 17% and O p → O p 11% |

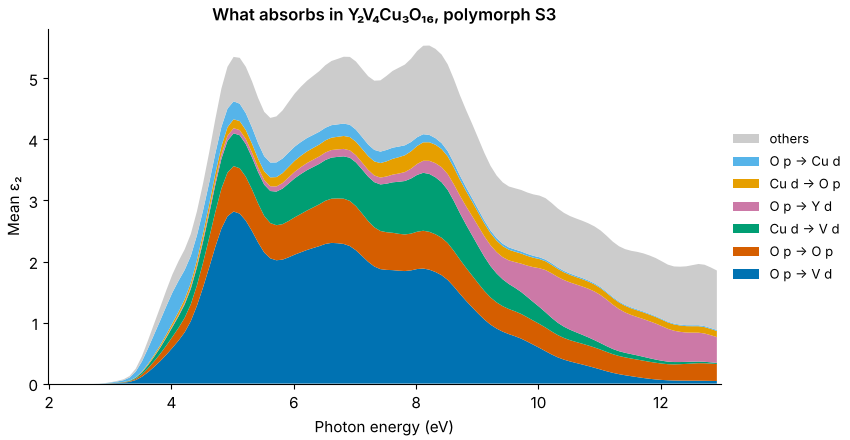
The mean ε₂, moved up by 0.87 eV to HSE06's gap, smoothed by 0.1 eV and split by the shells on which its transitions start and end. The shares are those at the coarser mesh's points, by the states' weights in the atoms' spheres.

#### Energy loss and films

A fast electron loses energy in proportion to −Im(1/ε), which peaks at a plasmon, where ε₁ passes through zero. A peak at which ε₁ stays far from zero comes from transitions between bands, and the main plasmon can lie above the range shown. Local fields, which are left out, move such peaks, and transitions above 30 eV count here only by their static part. The curve is highest near the end of its range, and isn't reliable there, since local fields can damp such a rise strongly and the calculated bands are running out.

A free-standing film of thickness d passes the share |(1 − r²) e^(iδ) / (1 − r² e^(2iδ))|² of the light, with r = (√ε − 1)/(√ε + 1) and δ = 2π √ε d/λ. The table gives it in %, for the mean permittivity.

| Wavelength (nm) | 50 nm | 200 nm | 1000 nm |
| --- | --- | --- | --- |
| 193 | 1.9 | 0.0 | 0.0 |
| 248 | 4.8 | 0.0 | 0.0 |
| 355 | 54.7 | 52.1 | 6.3 |
| 405 | 51.5 | 49.7 | 73.6 |
| 486 | 52.9 | 93.8 | 53.7 |
| 589 | 58.0 | 55.0 | 63.5 |
| 656 | 61.6 | 59.7 | 83.7 |
| 1064 | 78.5 | 82.8 | 90.4 |
| 1550 | 88.1 | 58.4 | 81.3 |
| 2500 | 95.0 | 63.5 | 71.7 |

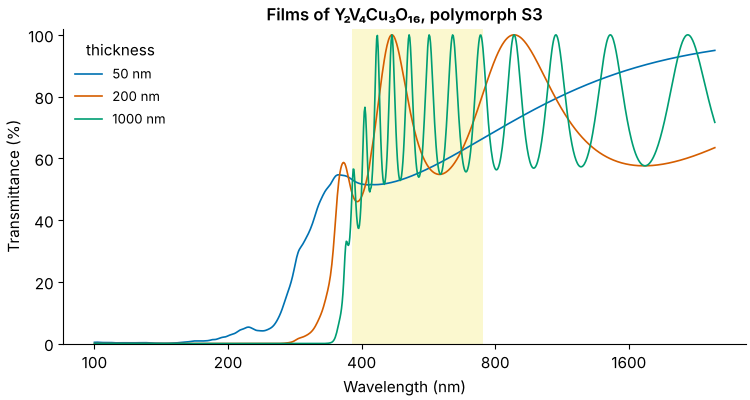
The transmittance of free-standing films of fine grains, with their interference fringes, moved up by 0.87 eV to HSE06's gap. Yellow marks the visible range.

#### Refractive index

Under the gap the principal indices are the roots of the tensor's eigenvalues, and the birefringence is the greatest less the least. The lattice's part, which lowers the index in the infrared, is left out.

| Wavelength (nm) | Least | Middle | Greatest | Mean | Birefringence |
| --- | --- | --- | --- | --- | --- |
| 486 | 2.253 | 2.318 | 2.397 | 2.323 | 0.143 |
| 589 | 2.198 | 2.262 | 2.329 | 2.263 | 0.131 |
| 656 | 2.179 | 2.241 | 2.306 | 2.242 | 0.127 |
| 1064 | 2.133 | 2.193 | 2.252 | 2.193 | 0.118 |
| 1550 | 2.120 | 2.179 | 2.236 | 2.178 | 0.116 |
| 2500 | 2.113 | 2.172 | 2.228 | 2.171 | 0.115 |
| 5000 | 2.110 | 2.168 | 2.224 | 2.167 | 0.114 |

The Abbe number is (n₅₈₉ − 1)/(n₄₈₆ − n₆₅₆) = 1.2632/0.08114 = 16. Infrared phonons and excitons, which are missing, would both lower it.

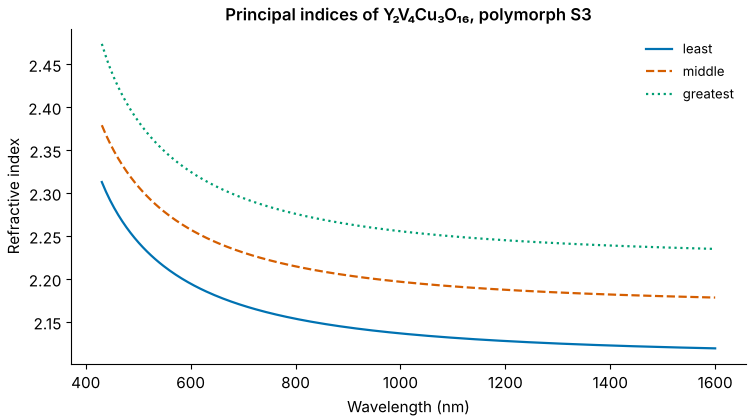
The three principal refractive indices where the crystal doesn't absorb by direct transitions, moved up by 0.87 eV to HSE06's gap. The lattice's part is left out.

Up to 2.23 eV the mean permittivity fits Sellmeier's form n² = 2.5753 + 2.1192 λ²/(λ² − 0.05856), with λ in µm, and misses by 1.5e-04 as a root mean square. From it come the group index, n − λ dn/dλ, and the dispersion of the group velocity, λ³/(2πc²) d²n/dλ². The lattice's part, which turns the dispersion negative in the infrared, is left out.

| Wavelength (nm) | Index | Group index | Dispersion (fs²/mm) |
| --- | --- | --- | --- |
| 589 | 2.264 | 2.493 | 885 |
| 656 | 2.242 | 2.415 | 711 |
| 1064 | 2.193 | 2.249 | 334 |
| 1550 | 2.179 | 2.204 | 211 |
| 2500 | 2.171 | 2.181 | 125 |

#### As a solar absorber

A film of thickness d with a mirror behind it absorbs the share 1 − exp(−2αd) of each energy in the standard spectrum AM1.5G (ASTM G173, 1000 W/m²), which gives its short-circuit current J. Its dark current is taken as the emission of a perfect absorber with its gap of 2.9486 eV, without spin–orbit coupling, at 300 K: J₀ = 2πq (kT)³ (x² + 2x + 2) exp(−x)/(h³c²) = 1.06e-43 mA/cm², with q the electron's charge and x the gap over kT. So a weak edge lowers the current, and isn't allowed to raise the open-circuit voltage, V = kT ln(J/J₀ + 1)/q. The efficiency is the greatest power on the diode's curve, J × V × the fill factor, over the sunlight's. All the sunlight above the gap would give 2.2 mA/cm² and 5.2%, which is Shockley and Queisser's limit. Defects, reflection and transport are left out.

| Thickness (nm) | J (mA/cm²) | Share of the light above the gap (%) | V (V) | Fill factor | Efficiency (%) |
| --- | --- | --- | --- | --- | --- |
| 50 | 0.27 | 12 | 2.524 | 0.943 | 0.6 |
| 100 | 0.43 | 20 | 2.537 | 0.944 | 1.0 |
| 200 | 0.64 | 30 | 2.547 | 0.944 | 1.5 |
| 500 | 0.95 | 44 | 2.557 | 0.944 | 2.3 |
| 1000 | 1.23 | 57 | 2.564 | 0.944 | 3.0 |
| 2000 | 1.54 | 71 | 2.569 | 0.944 | 3.7 |
| 5000 | 1.85 | 86 | 2.574 | 0.944 | 4.5 |

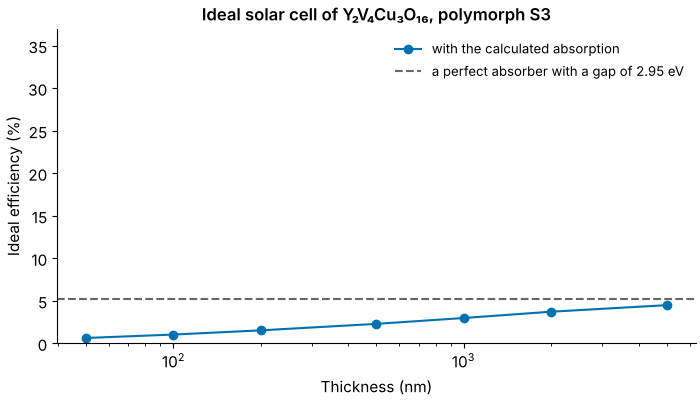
An ideal solar cell's efficiency against the film's thickness, with two passes of the light and a perfect absorber's dark current.

#### Error bars

Each value was found again from the coarser mesh's spectrum, and with the gap raised by its own error bar. Its error bar is the root of the sum of the two changes' squares. That covers the sampling of the Brillouin zone alone, and not along a₃, where both meshes have the same count. The last column has each value with r²SCAN+rVV10+U's own gap, and so shows how much it hangs on the functional. Neither covers excitons, local fields or the lattice's motion.

|  | Finer mesh | Coarser mesh | Gap raised by its error bar | ± | With no shift |
| --- | --- | --- | --- | --- | --- |
| Mean electronic permittivity after the shift | 4.694 | 4.694 | 4.692 | 0.002 | 5.202 |
| Least principal permittivity | 4.446 | 4.445 | 4.445 | 0.002 | 4.909 |
| Greatest principal permittivity | 4.940 | 4.939 | 4.938 | 0.002 | 5.497 |
| Mean index at 589 nm | 2.2632 | 2.2630 | 2.2626 | 0.0006 | – |
| Birefringence at 589 nm without local fields | 0.1311 | 0.1315 | 0.1310 | 0.0005 | – |
| Abbe number | 15.6 | 15.6 | 15.6 | 0.0 | – |
| Energy at which absorption first reaches 1 per µm (eV) | 3.382 | 3.378 | 3.385 | 0.005 | 2.549 |
| Absorption 0.5 eV above the least direct gap (1/µm) | 2.13 | 2.18 | 2.14 | 0.04 | 1.58 |
| Absorption 1 eV above the least direct gap (1/µm) | 12.69 | 12.04 | 12.70 | 0.65 | 9.80 |
| Ideal solar efficiency of a 500 nm film (%) | 2.30 | 2.32 | 2.26 | 0.04 | 11.17 |
| Ideal solar efficiency of a 2 µm film (%) | 3.73 | 3.80 | 3.66 | 0.10 | 15.88 |
| Solar limit of a perfect absorber with the same gap (%) | 5.24 | 5.24 | 5.20 | 0.04 | 21.05 |
| Reflectance at 589 nm (%) | 14.98 | 14.98 | 14.97 | 0.01 | 17.86 |

The error bar of HSE06's gaps is the 0.0034 eV between its two meshes, and covers the mesh alone.

#### Limits

The shift rests on HSE06. Another hybrid can give another gap, which the error bars don't cover.

Local fields differ between the axes, so they can change the birefringence by far more than its error bar here. A self-consistent response to a field includes them, and this spectrum doesn't.

Gaussians at a few k-points give the absorption just above the edge as separate bumps, and what they spill under the least direct gap is cut from ε₂ but kept in ε₁. So the onset and any thin film's efficiency are rough.

Transitions within an open shell (d–d or f–f), which are weak but can set a crystal's colour, aren't described by independent electrons. Nor are the multiplets and the pull of a hole left in such a shell, so an edge that starts on one is rough.



Further known sources of error: the limited number of empty bands.

## Carrier masses of Y2V4Cu3O16 (S3)

The bands are VASP's, in r²SCAN, with a Hubbard U where the polymorph has one.

The values are those of state S3, which stands for the polymorph.

### The bands

The cell, in Å, is the one relaxed in r²SCAN+rVV10, with 50 atoms. Tensors below are in its Cartesian frame, directions in square brackets are the nearest short multiples of its vectors, within 8°, and k-points are fractions of its reciprocal vectors.

```
    5.1206    -0.0026    -0.0157
    2.4350     6.0180    -0.0182
    0.7541     0.9681    18.7978
```

The density was found in r²SCAN+U without spin–orbit coupling, in VASP, with plane waves to 500 eV on a 6×4×2 mesh. rVV10, which serves the forces, is left out. U − J is 3.6 eV on Cu d, as fixed by matching HSE06's moment in this compound. The moments were started opposed, as in the lowest of the calculated orders that fit this cell, and the cell ended with 2.0 μB. That state is kept at every temperature. That parts the two spins' edges by 66 meV for holes and 22 meV for electrons. Once heat disorders the moments both spins would count alike, which can double a band's effective density of states and add up to (k/e) ln 2 to the size of its Seebeck coefficient.

VASP printed these iterations, with the energy, its change and the residuals:

```
       N       E                     dE             d eps       ncg     rms          rms(c)
DAV:   1     0.130380043968E+05    0.13038E+05   -0.19767E+05 35910   0.236E+03
DAV:   2     0.260467813311E+04   -0.10433E+05   -0.98561E+04 38325   0.116E+03
DAV:   3    -0.740332889623E+02   -0.26787E+04   -0.24471E+04 55005   0.704E+02
DAV:   4    -0.750284156040E+03   -0.67625E+03   -0.61206E+03 62190   0.449E+02
DAV:   5    -0.861160675481E+03   -0.11088E+03   -0.10862E+03 61140   0.210E+02
DAV:   6    -0.875189651591E+03   -0.14029E+02   -0.13875E+02 62760   0.530E+01    0.103E+02
DAV:   7    -0.598446683500E+03    0.27674E+03   -0.17273E+02 57030   0.142E+02    0.699E+01
DAV:   8    -0.603339130709E+03   -0.48924E+01   -0.23977E+02 60840   0.120E+02    0.686E+01
DAV:   9    -0.591622880549E+03    0.11716E+02   -0.37063E+01 58755   0.540E+01    0.579E+01
DAV:  10    -0.593205733148E+03   -0.15829E+01   -0.31212E+00 61545   0.135E+01    0.525E+01
DAV:  11    -0.584391345388E+03    0.88144E+01   -0.91251E+00 58650   0.437E+01    0.104E+01
DAV:  12    -0.583568504891E+03    0.82284E+00   -0.48572E+00 60330   0.199E+01    0.604E+00
DAV:  13    -0.583567064583E+03    0.14403E-02   -0.45245E-01 60915   0.536E+00    0.581E+00
DAV:  14    -0.583530687491E+03    0.36377E-01   -0.81060E-02 59715   0.276E+00    0.382E+00
DAV:  15    -0.583543481105E+03   -0.12794E-01   -0.20433E-01 58830   0.497E+00    0.159E+00
DAV:  16    -0.583524540547E+03    0.18941E-01   -0.41885E-02 59520   0.217E+00    0.100E+00
DAV:  17    -0.583523678379E+03    0.86217E-03   -0.17814E-02 59595   0.118E+00    0.772E-01
DAV:  18    -0.583518867125E+03    0.48113E-02   -0.59584E-03 57960   0.103E+00    0.271E-01
DAV:  19    -0.583518170343E+03    0.69678E-03   -0.37443E-03 56040   0.530E-01    0.119E-01
DAV:  20    -0.583518166044E+03    0.42988E-05   -0.22516E-04 27600   0.224E-01    0.922E-02
DAV:  21    -0.583518028888E+03    0.13716E-03   -0.20201E-04 26250   0.379E-01    0.120E-01
DAV:  22    -0.583517966413E+03    0.62475E-04   -0.13447E-04 23520   0.313E-01    0.307E-02
DAV:  23    -0.583517999530E+03   -0.33118E-04   -0.72289E-05 22995   0.140E-01    0.143E-02
DAV:  24    -0.583518005239E+03   -0.57084E-05   -0.95638E-05 22305   0.106E-01
   1 F= -.58351801E+03 E0= -.58351801E+03  d E =-.535702E-89  mag=    -2.0000
```

Transport needs the bands' slopes within a few kT of each edge, which a uniform mesh smooths over where a valley is narrow. So the levels were found on a 10×8×4 mesh. No band bends sharply enough near an edge to need a finer spacing there. The mesh has 164 distinct k-points. 36 valence and 30 conduction levels come within 1.2 eV of the edges, and BoltzTraP2 fitted each by a Fourier series that reaches 139 Å in real space. The density, the levels and the fit took 7452 s on 60 CPUs (AMD EPYC).

These are the levels in eV that VASP returned at the 160 k-points that come nearest to either edge, with the nearest first. V1 is the highest valence level and C1 the lowest conduction level.

| k | V3 | V2 | V1 | C1 | C2 | C3 |
| --- | --- | --- | --- | --- | --- | --- |
| (0, 0.5, 0.5) | 3.0447 | 3.4208 | 3.4706 | 5.5424 | 5.5647 | 5.6118 |
| (0, 0, 0.5) | 3.0764 | 3.4313 | 3.4974 | 5.6163 | 5.6457 | 5.7595 |
| (0, 0.5, 0.25) | 3.0436 | 3.4208 | 3.4704 | 5.5432 | 5.5648 | 5.6135 |
| (0, 0.5, 0) | 3.0422 | 3.4207 | 3.4702 | 5.5440 | 5.5649 | 5.6153 |
| (0, 0.125, 0.5) | 3.0639 | 3.4311 | 3.4951 | 5.6103 | 5.6272 | 5.7380 |
| (0, 0, 0.25) | 3.0884 | 3.4291 | 3.4946 | 5.6165 | 5.6457 | 5.7605 |
| (0, 0.125, 0.25) | 3.0761 | 3.4293 | 3.4930 | 5.6104 | 5.6272 | 5.7393 |
| (0, 0.125, −0.25) | 3.0768 | 3.4291 | 3.4917 | 5.6105 | 5.6273 | 5.7394 |
| (0, 0, 0) | 3.0998 | 3.4268 | 3.4916 | 5.6165 | 5.6456 | 5.7616 |
| (0, 0.125, 0) | 3.0880 | 3.4274 | 3.4896 | 5.6105 | 5.6272 | 5.7407 |
| (0, 0.25, 0.5) | 3.0398 | 3.4289 | 3.4869 | 5.5878 | 5.5936 | 5.6861 |
| (0.1, −0.375, 0.5) | 3.0345 | 3.3999 | 3.4512 | 5.5536 | 5.5753 | 5.6151 |
| (0.1, −0.375, −0.25) | 3.0340 | 3.3998 | 3.4514 | 5.5536 | 5.5754 | 5.6172 |
| (0, 0.25, 0.25) | 3.0438 | 3.4280 | 3.4861 | 5.5879 | 5.5936 | 5.6882 |
| (0, 0.375, 0.5) | 3.0498 | 3.4238 | 3.4758 | 5.5544 | 5.5737 | 5.6336 |
| (0.1, −0.375, 0) | 3.0336 | 3.3995 | 3.4501 | 5.5544 | 5.5755 | 5.6182 |
| (0.1, −0.375, 0.25) | 3.0342 | 3.3996 | 3.4499 | 5.5545 | 5.5754 | 5.6161 |
| (0.1, 0.5, 0.5) | 3.0248 | 3.3940 | 3.4365 | 5.5548 | 5.5690 | 5.6256 |
| (0, 0.375, 0.25) | 3.0484 | 3.4236 | 3.4759 | 5.5549 | 5.5738 | 5.6360 |
| (0.1, 0.5, −0.25) | 3.0295 | 3.3941 | 3.4360 | 5.5550 | 5.5691 | 5.6268 |
| (0, 0.375, −0.25) | 3.0542 | 3.4235 | 3.4743 | 5.5551 | 5.5739 | 5.6347 |
| (0, 0.375, 0) | 3.0532 | 3.4232 | 3.4743 | 5.5556 | 5.5739 | 5.6372 |
| (0.1, 0.5, 0.25) | 3.0271 | 3.3938 | 3.4360 | 5.5557 | 5.5691 | 5.6269 |
| (0.1, 0.5, 0) | 3.0319 | 3.3939 | 3.4356 | 5.5558 | 5.5692 | 5.6283 |
| (0, 0.25, −0.25) | 3.0495 | 3.4277 | 3.4840 | 5.5881 | 5.5937 | 5.6872 |
| (0, 0.25, 0) | 3.0570 | 3.4269 | 3.4831 | 5.5882 | 5.5938 | 5.6894 |
| (0.1, −0.125, 0.5) | 3.0510 | 3.4064 | 3.4722 | 5.6062 | 5.6142 | 5.7023 |
| (0.1, −0.125, −0.25) | 3.0601 | 3.4043 | 3.4705 | 5.6063 | 5.6142 | 5.7035 |
| (0.1, −0.125, 0.25) | 3.0578 | 3.4053 | 3.4694 | 5.6062 | 5.6141 | 5.7040 |
| (0.1, −0.125, 0) | 3.0668 | 3.4032 | 3.4676 | 5.6063 | 5.6141 | 5.7052 |
| (0.1, −0.25, 0.5) | 3.0497 | 3.4059 | 3.4668 | 5.5770 | 5.5916 | 5.6470 |
| (0.1, −0.25, −0.25) | 3.0486 | 3.4052 | 3.4665 | 5.5768 | 5.5917 | 5.6490 |
| (0.2, −0.375, −0.25) | 2.9921 | 3.3244 | 3.3661 | 5.5746 | 5.5824 | 5.6258 |
| (0.2, −0.375, 0.5) | 2.9915 | 3.3241 | 3.3661 | 5.5749 | 5.5824 | 5.6248 |
| (0.2, −0.375, 0) | 2.9999 | 3.3241 | 3.3648 | 5.5751 | 5.5825 | 5.6263 |
| (0.1, −0.25, 0.25) | 3.0509 | 3.4053 | 3.4645 | 5.5773 | 5.5917 | 5.6483 |
| (0.2, −0.375, 0.25) | 2.9994 | 3.3238 | 3.3648 | 5.5754 | 5.5824 | 5.6253 |
| (0.1, −0.25, 0) | 3.0499 | 3.4044 | 3.4641 | 5.5771 | 5.5918 | 5.6504 |
| (0.1, 0.375, 0.5) | 3.0173 | 3.3920 | 3.4304 | 5.5763 | 5.5785 | 5.6714 |
| (0.1, 0.375, −0.25) | 3.0258 | 3.3918 | 3.4287 | 5.5765 | 5.5786 | 5.6718 |
| (0.1, 0.375, 0.25) | 3.0214 | 3.3917 | 3.4297 | 5.5767 | 5.5786 | 5.6732 |
| (0.5, 0, 0) | 2.9556 | 3.0603 | 3.1882 | 5.5767 | 5.6520 | 5.6609 |
| (0.5, 0, 0.25) | 2.9576 | 3.0593 | 3.1884 | 5.5768 | 5.6492 | 5.6636 |
| (0.1, 0.375, 0) | 3.0294 | 3.3914 | 3.4280 | 5.5769 | 5.5787 | 5.6737 |
| (0.5, 0, 0.5) | 2.9595 | 3.0584 | 3.1887 | 5.5769 | 5.6473 | 5.6656 |
| (0.1, 0, 0.5) | 3.0672 | 3.4010 | 3.4627 | 5.6128 | 5.6418 | 5.7476 |
| (0.4, 0, 0.25) | 2.9734 | 3.1004 | 3.2017 | 5.5795 | 5.6508 | 5.6669 |
| (0.4, 0, 0) | 2.9709 | 3.1003 | 3.2013 | 5.5796 | 5.6517 | 5.6661 |
| (0.4, 0, 0.5) | 2.9665 | 3.1030 | 3.2022 | 5.5796 | 5.6482 | 5.6693 |
| (0.4, 0, −0.25) | 2.9637 | 3.1030 | 3.2018 | 5.5797 | 5.6489 | 5.6687 |
| (0.5, 0.125, 0) | 2.9550 | 3.0467 | 3.1594 | 5.5797 | 5.6474 | 5.6705 |
| (0.5, 0.125, 0.25) | 2.9607 | 3.0438 | 3.1604 | 5.5797 | 5.6480 | 5.6700 |
| (0.1, 0, 0.25) | 3.0743 | 3.3998 | 3.4601 | 5.6129 | 5.6416 | 5.7491 |
| (0.2, 0.5, 0.5) | 2.9801 | 3.3109 | 3.3371 | 5.5798 | 5.5820 | 5.6599 |
| (0.5, 0.125, 0.5) | 2.9617 | 3.0444 | 3.1605 | 5.5798 | 5.6464 | 5.6716 |
| (0.1, 0, −0.25) | 3.0790 | 3.3982 | 3.4600 | 5.6129 | 5.6420 | 5.7480 |
| (0.2, 0.5, 0) | 2.9925 | 3.3109 | 3.3352 | 5.5799 | 5.5825 | 5.6605 |
| (0.2, 0.5, 0.25) | 2.9891 | 3.3105 | 3.3358 | 5.5799 | 5.5825 | 5.6604 |
| (0.2, 0.5, −0.25) | 2.9843 | 3.3113 | 3.3365 | 5.5799 | 5.5819 | 5.6600 |
| (0.5, 0.125, −0.25) | 2.9561 | 3.0474 | 3.1595 | 5.5799 | 5.6459 | 5.6721 |
| (0.4, 0.125, 0.25) | 2.9834 | 3.0668 | 3.1440 | 5.5807 | 5.6470 | 5.6952 |
| (0.4, 0.125, 0.5) | 2.9911 | 3.0728 | 3.1436 | 5.5807 | 5.6460 | 5.6954 |
| (0.4, 0.125, 0) | 2.9799 | 3.0680 | 3.1432 | 5.5808 | 5.6467 | 5.6954 |
| (0.4, 0.125, −0.25) | 2.9882 | 3.0737 | 3.1429 | 5.5808 | 5.6458 | 5.6957 |
| (0.1, 0, 0) | 3.0859 | 3.3970 | 3.4573 | 5.6129 | 5.6418 | 5.7495 |
| (0.4, −0.125, 0) | 2.9607 | 3.1131 | 3.2117 | 5.5841 | 5.6430 | 5.6521 |
| (0.4, −0.125, 0.25) | 2.9635 | 3.1122 | 3.2117 | 5.5841 | 5.6409 | 5.6542 |
| (0.4, −0.125, 0.5) | 2.9589 | 3.1125 | 3.2125 | 5.5842 | 5.6399 | 5.6551 |
| (0.4, −0.125, −0.25) | 2.9560 | 3.1135 | 3.2125 | 5.5842 | 5.6417 | 5.6533 |
| (0.2, 0.375, 0.5) | 2.9878 | 3.2997 | 3.3162 | 5.5870 | 5.6014 | 5.7088 |
| (0.2, 0.375, −0.25) | 3.0029 | 3.2994 | 3.3148 | 5.5870 | 5.6015 | 5.7076 |
| (0.2, 0.375, 0) | 3.0141 | 3.2989 | 3.3131 | 5.5871 | 5.6020 | 5.7080 |
| (0.2, 0.375, 0.25) | 3.0015 | 3.2992 | 3.3146 | 5.5871 | 5.6018 | 5.7092 |
| (0.2, −0.25, −0.25) | 3.0144 | 3.3318 | 3.3885 | 5.5872 | 5.5914 | 5.6286 |
| (0.2, −0.25, 0) | 3.0168 | 3.3315 | 3.3868 | 5.5873 | 5.5915 | 5.6295 |
| (0.2, −0.25, 0.5) | 3.0153 | 3.3323 | 3.3886 | 5.5878 | 5.5913 | 5.6272 |
| (0.2, −0.25, 0.25) | 3.0175 | 3.3320 | 3.3869 | 5.5879 | 5.5913 | 5.6282 |
| (0.5, 0.25, 0) | 2.9784 | 3.0167 | 3.0852 | 5.5887 | 5.6317 | 5.6962 |
| (0.5, 0.25, 0.25) | 2.9705 | 3.0097 | 3.0882 | 5.5887 | 5.6320 | 5.6962 |
| (0.5, 0.25, 0.5) | 2.9786 | 3.0111 | 3.0869 | 5.5887 | 5.6319 | 5.6967 |
| (0.5, 0.25, −0.25) | 2.9862 | 3.0181 | 3.0837 | 5.5888 | 5.6317 | 5.6967 |
| (0.3, 0, 0.25) | 3.0036 | 3.2000 | 3.2623 | 5.5891 | 5.6445 | 5.6881 |
| (0.3, 0, 0.5) | 2.9982 | 3.2016 | 3.2637 | 5.5891 | 5.6437 | 5.6884 |
| (0.4, 0.25, 0.5) | 3.0211 | 3.0386 | 3.0689 | 5.5891 | 5.6309 | 5.7181 |
| (0.3, 0, −0.25) | 2.9948 | 3.1998 | 3.2630 | 5.5892 | 5.6444 | 5.6881 |
| (0.4, 0.25, 0.25) | 3.0099 | 3.0322 | 3.0737 | 5.5892 | 5.6314 | 5.7190 |
| (0.4, 0.25, −0.25) | 3.0127 | 3.0419 | 3.0742 | 5.5892 | 5.6310 | 5.7175 |
| (0.3, 0, 0) | 3.0007 | 3.1983 | 3.2617 | 5.5893 | 5.6452 | 5.6878 |
| (0.4, 0.25, 0) | 3.0021 | 3.0364 | 3.0778 | 5.5893 | 5.6314 | 5.7183 |
| (0.3, 0.125, 0.25) | 3.0299 | 3.1714 | 3.2085 | 5.5904 | 5.6446 | 5.7236 |
| (0.3, 0.125, 0.5) | 3.0301 | 3.1730 | 3.2096 | 5.5904 | 5.6441 | 5.7235 |
| (0.3, 0.125, −0.25) | 3.0254 | 3.1714 | 3.2095 | 5.5905 | 5.6445 | 5.7237 |
| (0.3, 0.125, 0) | 3.0251 | 3.1698 | 3.2085 | 5.5906 | 5.6450 | 5.7238 |
| (0.3, −0.125, 0.25) | 2.9946 | 3.2205 | 3.2903 | 5.5907 | 5.6295 | 5.6495 |
| (0.3, −0.125, 0.5) | 2.9888 | 3.2213 | 3.2915 | 5.5907 | 5.6289 | 5.6498 |
| (0.3, −0.125, 0) | 2.9934 | 3.2200 | 3.2901 | 5.5908 | 5.6299 | 5.6493 |
| (0.3, −0.125, −0.25) | 2.9872 | 3.2207 | 3.2913 | 5.5908 | 5.6293 | 5.6496 |
| (0.4, −0.25, 0) | 2.9519 | 3.0978 | 3.1713 | 5.5910 | 5.6278 | 5.6637 |
| (0.4, −0.25, 0.25) | 2.9576 | 3.0960 | 3.1711 | 5.5910 | 5.6278 | 5.6637 |
| (0.4, −0.25, −0.25) | 2.9488 | 3.0966 | 3.1727 | 5.5910 | 5.6280 | 5.6633 |
| (0.4, −0.25, 0.5) | 2.9546 | 3.0948 | 3.1726 | 5.5911 | 5.6280 | 5.6633 |
| (0.3, −0.375, 0) | 2.9634 | 3.2034 | 3.2377 | 5.5915 | 5.6013 | 5.6572 |
| (0.3, −0.375, 0.25) | 2.9665 | 3.2023 | 3.2377 | 5.5915 | 5.6015 | 5.6569 |
| (0.3, −0.375, 0.5) | 2.9574 | 3.2022 | 3.2393 | 5.5915 | 5.6011 | 5.6571 |
| (0.3, −0.375, −0.25) | 2.9539 | 3.2032 | 3.2393 | 5.5915 | 5.6009 | 5.6574 |
| (0.3, −0.25, 0) | 2.9755 | 3.2214 | 3.2795 | 5.5916 | 5.6111 | 5.6353 |
| (0.3, −0.25, 0.25) | 2.9781 | 3.2208 | 3.2795 | 5.5916 | 5.6114 | 5.6349 |
| (0.3, −0.25, 0.5) | 2.9696 | 3.2209 | 3.2807 | 5.5916 | 5.6113 | 5.6347 |
| (0.3, −0.25, −0.25) | 2.9667 | 3.2214 | 3.2807 | 5.5917 | 5.6111 | 5.6351 |
| (0.3, 0.5, 0) | 2.9931 | 3.1772 | 3.1873 | 5.5931 | 5.6037 | 5.6971 |
| (0.3, 0.5, 0.25) | 2.9855 | 3.1764 | 3.1871 | 5.5931 | 5.6038 | 5.6969 |
| (0.3, 0.5, 0.5) | 2.9704 | 3.1767 | 3.1898 | 5.5931 | 5.6032 | 5.6974 |
| (0.3, 0.5, −0.25) | 2.9799 | 3.1774 | 3.1900 | 5.5931 | 5.6031 | 5.6976 |
| (0.1, 0.125, 0.5) | 3.0595 | 3.3954 | 3.4465 | 5.6099 | 5.6395 | 5.7564 |
| (0.3, 0.25, 0.5) | 3.0345 | 3.1544 | 3.1650 | 5.5941 | 5.6306 | 5.7353 |
| (0.3, 0.25, −0.25) | 3.0319 | 3.1531 | 3.1664 | 5.5941 | 5.6309 | 5.7359 |
| (0.3, 0.25, 0.25) | 3.0387 | 3.1536 | 3.1633 | 5.5942 | 5.6312 | 5.7350 |
| (0.3, 0.25, 0) | 3.0363 | 3.1523 | 3.1648 | 5.5943 | 5.6314 | 5.7356 |
| (0.3, 0.375, −0.25) | 3.0165 | 3.1567 | 3.1598 | 5.5953 | 5.6139 | 5.7256 |
| (0.1, 0.125, 0.25) | 3.0689 | 3.3945 | 3.4445 | 5.6099 | 5.6393 | 5.7578 |
| (0.3, 0.375, 0) | 3.0266 | 3.1561 | 3.1567 | 5.5954 | 5.6145 | 5.7246 |
| (0.3, 0.375, 0.5) | 3.0127 | 3.1572 | 3.1592 | 5.5954 | 5.6138 | 5.7252 |
| (0.3, 0.375, 0.25) | 3.0232 | 3.1561 | 3.1565 | 5.5955 | 5.6144 | 5.7242 |
| (0.1, 0.125, −0.25) | 3.0735 | 3.3930 | 3.4434 | 5.6100 | 5.6397 | 5.7569 |
| (0.1, 0.25, 0.5) | 3.0281 | 3.3928 | 3.4342 | 5.5965 | 5.6101 | 5.7251 |
| (0.1, 0.25, 0.25) | 3.0401 | 3.3921 | 3.4329 | 5.5966 | 5.6102 | 5.7268 |
| (0.1, 0.25, −0.25) | 3.0453 | 3.3915 | 3.4314 | 5.5966 | 5.6103 | 5.7254 |
| (0.1, 0.25, 0) | 3.0552 | 3.3909 | 3.4301 | 5.5967 | 5.6103 | 5.7271 |
| (0.2, 0.25, 0.5) | 3.0276 | 3.2949 | 3.3147 | 5.5974 | 5.6262 | 5.7443 |
| (0.2, 0.25, 0) | 3.0470 | 3.2930 | 3.3109 | 5.5975 | 5.6267 | 5.7430 |
| (0.2, 0.25, 0.25) | 3.0375 | 3.2946 | 3.3130 | 5.5975 | 5.6264 | 5.7444 |
| (0.2, 0.25, −0.25) | 3.0379 | 3.2935 | 3.3127 | 5.5975 | 5.6265 | 5.7429 |
| (0.1, 0.125, 0) | 3.0820 | 3.3921 | 3.4414 | 5.6100 | 5.6396 | 5.7583 |
| (0.4, −0.375, 0) | 2.9831 | 3.0646 | 3.1001 | 5.5986 | 5.6149 | 5.6945 |
| (0.4, −0.375, 0.25) | 2.9823 | 3.0626 | 3.0989 | 5.5986 | 5.6151 | 5.6949 |
| (0.4, −0.375, 0.5) | 2.9678 | 3.0611 | 3.1028 | 5.5986 | 5.6147 | 5.6946 |
| (0.4, −0.375, −0.25) | 2.9692 | 3.0631 | 3.1038 | 5.5986 | 5.6146 | 5.6942 |
| (0.2, −0.125, 0.25) | 3.0326 | 3.3287 | 3.3895 | 5.5989 | 5.6149 | 5.6688 |
| (0.2, −0.125, 0.5) | 3.0317 | 3.3292 | 3.3915 | 5.5989 | 5.6152 | 5.6675 |
| (0.2, −0.125, 0) | 3.0309 | 3.3271 | 3.3886 | 5.5991 | 5.6150 | 5.6694 |
| (0.2, −0.125, −0.25) | 3.0301 | 3.3276 | 3.3906 | 5.5991 | 5.6153 | 5.6680 |
| (0.4, 0.375, 0.5) | 2.9913 | 3.0204 | 3.0584 | 5.5999 | 5.6159 | 5.7235 |
| (0.4, 0.375, 0.25) | 2.9913 | 3.0176 | 3.0592 | 5.6000 | 5.6165 | 5.7242 |
| (0.4, 0.375, −0.25) | 2.9810 | 3.0219 | 3.0671 | 5.6000 | 5.6162 | 5.7220 |
| (0.4, 0.375, 0) | 2.9813 | 3.0193 | 3.0679 | 5.6001 | 5.6168 | 5.7226 |
| (0.5, 0.375, 0.25) | 2.9663 | 2.9813 | 3.0454 | 5.6008 | 5.6170 | 5.7149 |
| (0.5, 0.375, 0.5) | 2.9758 | 2.9825 | 3.0400 | 5.6008 | 5.6167 | 5.7173 |
| (0.5, 0.375, 0) | 2.9696 | 2.9890 | 3.0470 | 5.6009 | 5.6174 | 5.7133 |
| (0.5, 0.375, −0.25) | 2.9788 | 2.9901 | 3.0416 | 5.6009 | 5.6171 | 5.7154 |
| (0.2, 0, 0.5) | 3.0418 | 3.3154 | 3.3703 | 5.6025 | 5.6388 | 5.7193 |
| (0.2, 0, 0.25) | 3.0452 | 3.3149 | 3.3683 | 5.6026 | 5.6387 | 5.7203 |
| (0.2, 0, −0.25) | 3.0459 | 3.3129 | 3.3686 | 5.6026 | 5.6394 | 5.7189 |
| (0.2, 0, 0) | 3.0492 | 3.3125 | 3.3666 | 5.6027 | 5.6393 | 5.7200 |
| (0.2, 0.125, 0.5) | 3.0483 | 3.3005 | 3.3369 | 5.6028 | 5.6430 | 5.7500 |
| (0.2, 0.125, 0) | 3.0598 | 3.2979 | 3.3332 | 5.6029 | 5.6437 | 5.7497 |
| (0.2, 0.125, 0.25) | 3.0535 | 3.3004 | 3.3353 | 5.6029 | 5.6431 | 5.7504 |
| (0.2, 0.125, −0.25) | 3.0547 | 3.2981 | 3.3349 | 5.6029 | 5.6435 | 5.7492 |
| (0.4, 0.5, 0.5) | 2.9928 | 3.0308 | 3.0553 | 5.6036 | 5.6105 | 5.7155 |
| (0.4, 0.5, 0) | 2.9993 | 3.0318 | 3.0583 | 5.6037 | 5.6114 | 5.7147 |
| (0.4, 0.5, 0.25) | 3.0058 | 3.0308 | 3.0498 | 5.6037 | 5.6112 | 5.7164 |

BoltzTraP2 returned 3.4974 eV for the valence band's top and 5.5424 eV for the conduction band's bottom. Their difference is a gap of 2.045 eV, against 0.735 eV in the run that relaxed the cell, which had rVV10 and other settings, and no Hubbard term. The gap is left as it is, with no hybrid's correction.

A series can swing between its points, so 40 further k-points beside the edges were calculated and kept out of the fit:

| k | V1 calculated | V1 fitted | C1 calculated | C1 fitted |
| --- | --- | --- | --- | --- |
| (0.003, −0.009, −0.011) | 3.4916 | 3.4916 | 5.6165 | 5.6165 |
| (−0.016, −0.007, 0.028) | 3.4906 | 3.4907 | 5.6165 | 5.6164 |
| (−0.01, 0.024, −0.071) | 3.4917 | 3.4918 | 5.6162 | 5.6162 |
| (−0.041, 0.044, 0.057) | 3.4879 | 3.4879 | 5.6149 | 5.6148 |
| (0.003, −0.009, 0.239) | 3.4943 | 3.4944 | 5.6164 | 5.6165 |
| (−0.016, −0.007, 0.278) | 3.4940 | 3.4941 | 5.6164 | 5.6164 |
| (−0.01, 0.024, 0.179) | 3.4933 | 3.4933 | 5.6162 | 5.6162 |
| (−0.041, 0.044, 0.307) | 3.4917 | 3.4917 | 5.6147 | 5.6147 |
| (0.003, −0.009, 0.489) | 3.4974 | 3.4974 | 5.6163 | 5.6163 |
| (−0.016, −0.007, −0.472) | 3.4964 | 3.4964 | 5.6163 | 5.6162 |
| (−0.01, 0.024, 0.429) | 3.4971 | 3.4970 | 5.6161 | 5.6160 |
| (−0.041, 0.044, −0.443) | 3.4931 | 3.4930 | 5.6147 | 5.6147 |
| (0.003, 0.116, 0.239) | 3.4927 | 3.4927 | 5.6113 | 5.6113 |
| (−0.016, 0.119, 0.278) | 3.4947 | 3.4947 | 5.6106 | 5.6106 |
| (−0.01, 0.149, 0.179) | 3.4920 | 3.4920 | 5.6077 | 5.6077 |
| (−0.041, 0.169, 0.307) | 3.4921 | 3.4920 | 5.6042 | 5.6042 |
| (0.003, 0.116, 0.489) | 3.4950 | 3.4951 | 5.6112 | 5.6112 |
| (−0.016, 0.119, −0.472) | 3.4962 | 3.4962 | 5.6106 | 5.6105 |
| (−0.01, 0.149, 0.429) | 3.4951 | 3.4951 | 5.6076 | 5.6076 |
| (−0.041, 0.169, −0.443) | 3.4924 | 3.4924 | 5.6042 | 5.6042 |
| (0.003, 0.491, −0.011) | 3.4702 | 3.4702 | 5.5441 | 5.5441 |
| (−0.016, 0.493, 0.028) | 3.4694 | 3.4695 | 5.5442 | 5.5442 |
| (−0.01, −0.476, −0.071) | 3.4699 | 3.4699 | 5.5447 | 5.5447 |
| (−0.041, −0.456, 0.057) | 3.4632 | 3.4634 | 5.5493 | 5.5493 |
| (0.003, 0.491, 0.239) | 3.4704 | 3.4704 | 5.5434 | 5.5434 |
| (−0.016, 0.493, 0.278) | 3.4697 | 3.4697 | 5.5432 | 5.5432 |
| (−0.01, −0.476, 0.179) | 3.4698 | 3.4698 | 5.5443 | 5.5443 |
| (−0.041, −0.456, 0.307) | 3.4636 | 3.4637 | 5.5484 | 5.5484 |
| (0.003, 0.491, 0.489) | 3.4706 | 3.4706 | 5.5425 | 5.5425 |
| (−0.016, 0.493, −0.472) | 3.4698 | 3.4699 | 5.5427 | 5.5427 |
| (−0.01, −0.476, 0.429) | 3.4702 | 3.4702 | 5.5433 | 5.5433 |
| (−0.041, −0.456, −0.443) | 3.4642 | 3.4643 | 5.5482 | 5.5482 |
| (0.103, −0.384, 0.489) | 3.4482 | 3.4483 | 5.5533 | 5.5533 |
| (0.084, −0.382, −0.472) | 3.4587 | 3.4587 | 5.5514 | 5.5513 |
| (0.09, −0.351, 0.429) | 3.4591 | 3.4591 | 5.5557 | 5.5557 |
| (0.059, −0.331, −0.443) | 3.4747 | 3.4746 | 5.5582 | 5.5583 |
| (0.103, −0.384, −0.261) | 3.4485 | 3.4485 | 5.5532 | 5.5532 |
| (0.084, −0.382, −0.222) | 3.4587 | 3.4587 | 5.5516 | 5.5516 |
| (0.09, −0.351, −0.321) | 3.4600 | 3.4599 | 5.5553 | 5.5553 |
| (0.059, −0.331, −0.193) | 3.4742 | 3.4740 | 5.5586 | 5.5586 |

Over all the bands, weighted by how near each level is to its edge, the root mean square miss is 0.1 meV. The series doesn't overshoot the calculated edges.

### Valleys and band edges

A valley is a minimum of a band's distance from the gap. Minima with a barrier of under 15 meV between them count as one valley, which is placed at a point of symmetry if it holds one, and its depth is that of its lowest point. These lie within 0.3 eV of their edge. Copies are those that symmetry makes, less any that are joined in that way, and more copies or bands hold more carriers at the same energy. Each band here holds one electron to a cell, since the two spins are counted apart.

| Carriers | k | Depth (eV) | Copies | Bands |
| --- | --- | --- | --- | --- |
| holes | (0, 0, 0.5) | 0.000 | 1 | 1 |
| holes | (0, 0, 0.5) | 0.066 | 1 | 1 |
| electrons | (0, 0.5, 0.5) | 0.000 | 1 | 1 |
| electrons | (0, 0.5, 0.5) | 0.022 | 1 | 1 |
| electrons | (0, 0.5, 0.5) | 0.069 | 1 | 1 |
| electrons | (0.5, 0, 0) | 0.181 | 1 | 1 |
| electrons | (0, 0.5, 0) | 0.197 | 1 | 1 |
| electrons | (0, 0.5, 0) | 0.276 | 1 | 1 |

The highest valence band is 0.46 eV wide among the calculated points, and the lowest conduction band 0.11 eV.

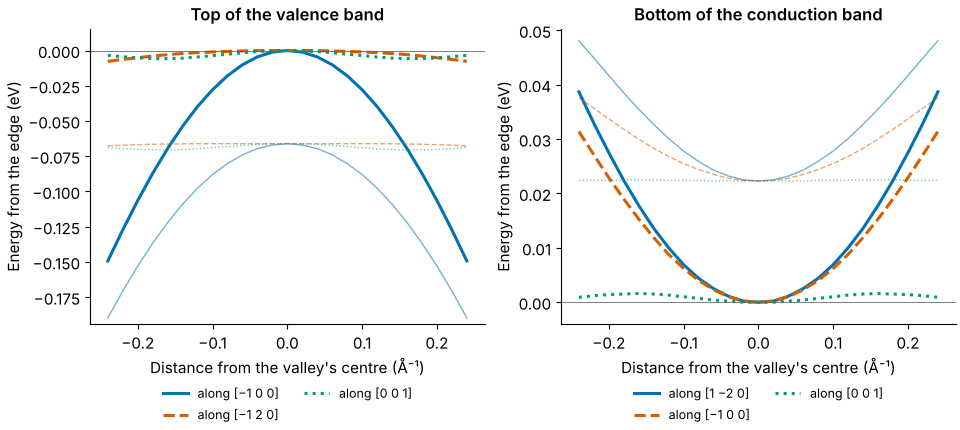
The interpolated bands of Y2V4Cu3O16 (S3) near each edge, in r²SCAN+U, along the three principal axes of that side's conductivity. Thick lines are the band at the edge, and thin ones any of the next three that come into view. The two panels have their own scales.

The band at the holes' edge, in eV from that edge, through k = (0, 0, 0.5):

| Distance (Å⁻¹) | Along [−1 0 0] | Along [−1 2 0] | Along [0 0 1] |
| --- | --- | --- | --- |
| −0.24 | −0.1493 | −0.0077 | −0.0034 |
| −0.22 | −0.1272 | −0.0063 | −0.0044 |
| −0.20 | −0.1064 | −0.0051 | −0.0052 |
| −0.18 | −0.0871 | −0.0039 | −0.0057 |
| −0.16 | −0.0695 | −0.0029 | −0.0057 |
| −0.14 | −0.0537 | −0.0021 | −0.0054 |
| −0.12 | −0.0397 | −0.0015 | −0.0046 |
| −0.10 | −0.0278 | −0.0010 | −0.0036 |
| −0.08 | −0.0179 | −0.0006 | −0.0026 |
| −0.06 | −0.0101 | −0.0003 | −0.0016 |
| −0.04 | −0.0045 | −0.0001 | −0.0007 |
| −0.02 | −0.0011 | 0.0000 | −0.0002 |
| 0.00 | 0.0000 | 0.0000 | 0.0000 |
| 0.02 | −0.0011 | 0.0000 | −0.0002 |
| 0.04 | −0.0045 | −0.0001 | −0.0007 |
| 0.06 | −0.0101 | −0.0003 | −0.0016 |
| 0.08 | −0.0179 | −0.0006 | −0.0026 |
| 0.10 | −0.0278 | −0.0010 | −0.0036 |
| 0.12 | −0.0397 | −0.0015 | −0.0046 |
| 0.14 | −0.0537 | −0.0021 | −0.0054 |
| 0.16 | −0.0695 | −0.0029 | −0.0057 |
| 0.18 | −0.0871 | −0.0039 | −0.0057 |
| 0.20 | −0.1064 | −0.0051 | −0.0052 |
| 0.22 | −0.1272 | −0.0063 | −0.0044 |
| 0.24 | −0.1493 | −0.0077 | −0.0034 |

Its rise is its mean move away from the gap at ±0.04 Å⁻¹, and a parabola has m/mₑ = 3.81 eV Å² × k² over that rise. These masses are the fitted series' at this one point, and the next section's average over all the warm carriers.

| Along | Rise (meV) | Mass (mₑ) |
| --- | --- | --- |
| [−1 0 0] | 4.50 | 1.4 |
| [−1 2 0] | 0.10 | flat |
| [0 0 1] | 0.70 | 8.7 |

The band at the electrons' edge, in eV from that edge, through k = (0, 0.5, 0.5):

| Distance (Å⁻¹) | Along [1 −2 0] | Along [−1 0 0] | Along [0 0 1] |
| --- | --- | --- | --- |
| −0.24 | 0.0387 | 0.0314 | 0.0009 |
| −0.22 | 0.0329 | 0.0271 | 0.0012 |
| −0.20 | 0.0275 | 0.0229 | 0.0014 |
| −0.18 | 0.0224 | 0.0190 | 0.0015 |
| −0.16 | 0.0178 | 0.0153 | 0.0016 |
| −0.14 | 0.0136 | 0.0119 | 0.0015 |
| −0.12 | 0.0100 | 0.0088 | 0.0013 |
| −0.10 | 0.0069 | 0.0062 | 0.0010 |
| −0.08 | 0.0044 | 0.0040 | 0.0007 |
| −0.06 | 0.0025 | 0.0023 | 0.0004 |
| −0.04 | 0.0011 | 0.0010 | 0.0002 |
| −0.02 | 0.0002 | 0.0002 | 0.0000 |
| 0.00 | 0.0000 | 0.0000 | 0.0000 |
| 0.02 | 0.0002 | 0.0002 | 0.0000 |
| 0.04 | 0.0011 | 0.0010 | 0.0002 |
| 0.06 | 0.0025 | 0.0023 | 0.0004 |
| 0.08 | 0.0044 | 0.0040 | 0.0007 |
| 0.10 | 0.0069 | 0.0062 | 0.0010 |
| 0.12 | 0.0100 | 0.0088 | 0.0013 |
| 0.14 | 0.0136 | 0.0119 | 0.0015 |
| 0.16 | 0.0178 | 0.0153 | 0.0016 |
| 0.18 | 0.0224 | 0.0190 | 0.0015 |
| 0.20 | 0.0275 | 0.0229 | 0.0014 |
| 0.22 | 0.0329 | 0.0271 | 0.0012 |
| 0.24 | 0.0387 | 0.0314 | 0.0009 |

Its rises and masses are found in the same way.

| Along | Rise (meV) | Mass (mₑ) |
| --- | --- | --- |
| [1 −2 0] | 1.10 | 5.5 |
| [−1 0 0] | 1.00 | 6.1 |
| [0 0 1] | 0.20 | flat |

### Effective masses

The mass that counts for conduction averages over every valley and band that the carriers occupy. With one time τ between collisions, σ = ne²τ/m, so the calculated σ/τ and n give the tensor 1/m without any knowledge of τ.

For holes at 300 K, BoltzTraP2 returned these densities and conductivities, with σ/τ in 10¹⁶ S/(m s):

| Fermi level into the band (eV) | Holes per cm³ | xx | xy | xz | yy | yz | zz |
| --- | --- | --- | --- | --- | --- | --- | --- |
| −0.250 | 1.19×10¹⁶ | 0.0203 | 0.0010 | −0.0001 | 0.0007 | 0.0000 | 0.0001 |
| −0.230 | 2.59×10¹⁶ | 0.0439 | 0.0021 | −0.0001 | 0.0016 | 0.0000 | 0.0003 |
| −0.210 | 5.61×10¹⁶ | 0.0952 | 0.0046 | −0.0003 | 0.0035 | 0.0001 | 0.0006 |
| −0.190 | 1.22×10¹⁷ | 0.2063 | 0.0100 | −0.0006 | 0.0075 | 0.0002 | 0.0014 |
| −0.170 | 2.63×10¹⁷ | 0.4471 | 0.0218 | −0.0012 | 0.0163 | 0.0004 | 0.0030 |
| −0.150 | 5.71×10¹⁷ | 0.9683 | 0.0471 | −0.0026 | 0.0354 | 0.0008 | 0.0065 |
| −0.130 | 1.24×10¹⁸ | 2.0953 | 0.1018 | −0.0056 | 0.0765 | 0.0017 | 0.0141 |
| −0.110 | 2.67×10¹⁸ | 4.5249 | 0.2193 | −0.0122 | 0.1649 | 0.0036 | 0.0303 |
| −0.090 | 5.74×10¹⁸ | 9.7305 | 0.4688 | −0.0263 | 0.3534 | 0.0075 | 0.0645 |
| −0.070 | 1.22×10¹⁹ | 20.7381 | 0.9870 | −0.0562 | 0.7479 | 0.0156 | 0.1344 |
| −0.050 | 2.57×10¹⁹ | 43.3982 | 2.0135 | −0.1185 | 1.5428 | 0.0309 | 0.2686 |
| −0.030 | 5.22×10¹⁹ | 87.7008 | 3.8672 | −0.2423 | 3.0305 | 0.0559 | 0.4965 |

Between those rows, the 1.0×10¹⁷ holes per cm³ of a net doping of 10¹⁷ have this σ/τ, in the same unit:

```
    0.169683     0.008262    -0.000457
    0.008262     0.006199     0.000135
   -0.000457     0.000135     0.001147
```

Dividing by ne²/mₑ = 0.2818, also in that unit, gives 1/m in 1/mₑ:

```
    0.60215     0.02932    -0.00162
    0.02932     0.02200     0.00048
   -0.00162     0.00048     0.00407
```

Its principal masses are 1.7 along [1 0 0], over 30 along [−1 2 0] and over 30 along [0 0 1]. The conductivity mass of grains side by side is their harmonic mean, 4.78 mₑ. The Fermi level lies 0.195 eV from the edge, inside the gap, where one parabolic band of free electrons would hold 1.33×10¹⁶ per cm³. The density-of-states mass is therefore (1.00×10¹⁷/1.33×10¹⁶)^(2/3) = 3.84 mₑ.

With four different tenths of the k-points left out of the fit, though never the two at the edges, the conductivity mass is 4.776, 4.776, 4.775 and 4.774. Its largest change, 0.0014 mₑ, is taken as the error from the sampling.

For electrons at 300 K, BoltzTraP2 returned these densities and conductivities, with σ/τ in 10¹⁶ S/(m s):

| Fermi level into the band (eV) | Electrons per cm³ | xx | xy | xz | yy | yz | zz |
| --- | --- | --- | --- | --- | --- | --- | --- |
| −0.275 | 1.24×10¹⁶ | 0.0015 | 0.0000 | 0.0000 | 0.0024 | 0.0000 | 0.0000 |
| −0.255 | 2.68×10¹⁶ | 0.0033 | 0.0001 | 0.0000 | 0.0052 | 0.0000 | 0.0000 |
| −0.235 | 5.82×10¹⁶ | 0.0071 | 0.0001 | 0.0000 | 0.0113 | 0.0000 | 0.0000 |
| −0.215 | 1.26×10¹⁷ | 0.0154 | 0.0003 | −0.0001 | 0.0244 | 0.0000 | 0.0001 |
| −0.195 | 2.73×10¹⁷ | 0.0335 | 0.0006 | −0.0001 | 0.0529 | −0.0001 | 0.0001 |
| −0.175 | 5.92×10¹⁷ | 0.0725 | 0.0013 | −0.0003 | 0.1146 | −0.0002 | 0.0003 |
| −0.155 | 1.28×10¹⁸ | 0.1570 | 0.0029 | −0.0005 | 0.2482 | −0.0005 | 0.0006 |
| −0.135 | 2.78×10¹⁸ | 0.3399 | 0.0062 | −0.0012 | 0.5373 | −0.0010 | 0.0013 |
| −0.115 | 6.01×10¹⁸ | 0.7341 | 0.0137 | −0.0026 | 1.1611 | −0.0022 | 0.0027 |
| −0.095 | 1.30×10¹⁹ | 1.5790 | 0.0302 | −0.0055 | 2.5007 | −0.0048 | 0.0059 |
| −0.075 | 2.79×10¹⁹ | 3.3670 | 0.0681 | −0.0117 | 5.3466 | −0.0103 | 0.0125 |
| −0.055 | 5.95×10¹⁹ | 7.0510 | 0.1582 | −0.0243 | 11.2596 | −0.0218 | 0.0261 |

Between those rows, the 1.0×10¹⁷ electrons per cm³ of a net doping of 10¹⁷ have this σ/τ, in the same unit:

```
    0.012246     0.000222    -0.000043
    0.000222     0.019349    -0.000037
   -0.000043    -0.000037     0.000046
```

Dividing by ne²/mₑ = 0.2818, also in that unit, gives 1/m in 1/mₑ:

```
    0.04346     0.00079    -0.00015
    0.00079     0.06867    -0.00013
   -0.00015    -0.00013     0.00016
```

Its principal masses are 15 along [−1 2 0], 23 along [1 0 0] and over 30 along [0 0 1]. The conductivity mass of grains side by side is their harmonic mean, 26.7 mₑ. The Fermi level lies 0.221 eV from the edge, inside the gap, where one parabolic band of free electrons would hold 4.85×10¹⁵ per cm³. The density-of-states mass is therefore (1.00×10¹⁷/4.85×10¹⁵)^(2/3) = 7.52 mₑ.

With four different tenths of the k-points left out of the fit, though never the two at the edges, the conductivity mass is 26.72, 26.72, 26.72 and 26.72. Its largest change, 0.0051 mₑ, is taken as the error from the sampling. BoltzTraP2's four fits and sums, for both carriers, took 51 s on 4 CPUs (AMD EPYC).

Hotter carriers reach further from the edge, where a band is no longer a parabola and other valleys begin:

| Carriers | T (K) | Lightest | Middle | Heaviest | Conductivity mass | Density-of-states mass |
| --- | --- | --- | --- | --- | --- | --- |
| holes | 300 | 1.66 | over 30 | over 30 | 4.78 | 3.84 |
| holes | 600 | 1.85 | over 30 | over 30 | 5.37 | 3.20 |
| holes | 900 | 2.07 | over 30 | over 30 | 5.98 | 2.83 |
| electrons | 300 | 14.6 | 23.0 | over 30 | 26.7 | 7.52 |
| electrons | 600 | 22.9 | over 30 | over 30 | over 30 | 7.19 |
| electrons | 900 | over 30 | over 30 | over 30 | over 30 | 6.46 |

### The undoped crystal

A band holds carriers as N = 2(m kT/2πħ²)^(3/2) levels at its edge would, with m the density-of-states mass above. Heat then excites nᵢ = √(N_c N_v) exp(−E_g/2kT) of each kind. The gap is 2.045 eV, as these bands have it, and is kept at its value for atoms at rest.

| T (K) | N_c (per cm³) | N_v (per cm³) | E_g/2kT | nᵢ (per cm³) | Fermi level above the valence top (eV) |
| --- | --- | --- | --- | --- | --- |
| 300 | 5.17×10²⁰ | 1.89×10²⁰ | 39.55 | 2080 | 1.010 |
| 600 | 1.37×10²¹ | 4.06×10²⁰ | 19.78 | 1.92×10¹² | 0.991 |
| 900 | 2.14×10²¹ | 6.20×10²⁰ | 13.18 | 2.17×10¹⁵ | 0.974 |

### Limits

A mass's error bar is its largest change when a tenth of the k-points is left out of the fit. That covers the sampling alone, and not the functional or the model. Any open shell's filling is the one in which the run settled, and wasn't compared with others. No Boltzmann mobility is given. Moments that heat has disordered would scatter the carriers and change their bands, which this calculation leaves out. Whether the crystal can be doped is a question for its defects.

## Thermoelectric transport in Y2V4Cu3O16 (S3)

The bands are VASP's, in r²SCAN, with a Hubbard U where the polymorph has one.

The values are those of state S3, which stands for the polymorph. The bands, and any rates of scattering, are those of the calculation of the carriers.

### From the bands alone

The Seebeck coefficient S is the mean entropy that a carrier takes with it, over its charge. It depends on how the time between collisions changes with energy, and not on its size, so with few carriers, all of one kind, the bands nearly settle it. Rigid bands are filled to each doping. Two simple models show how much it hangs on the scattering: one time for all carriers, and a rate in proportion to the density of states, as sound waves give. σ/τ is the conductivity for each second of that one time. A mean S is tr(σS)/tr σ, in which each direction counts by its conductivity, so off-diagonal terms can put it outside the three entries shown. The second model's rate can turn the sign of S, which is that model's doing and no prediction. Where heat excites about as many carriers as the doping gives, electrons and holes cancel in S, which then hangs on the gap and on the ratio of their times.

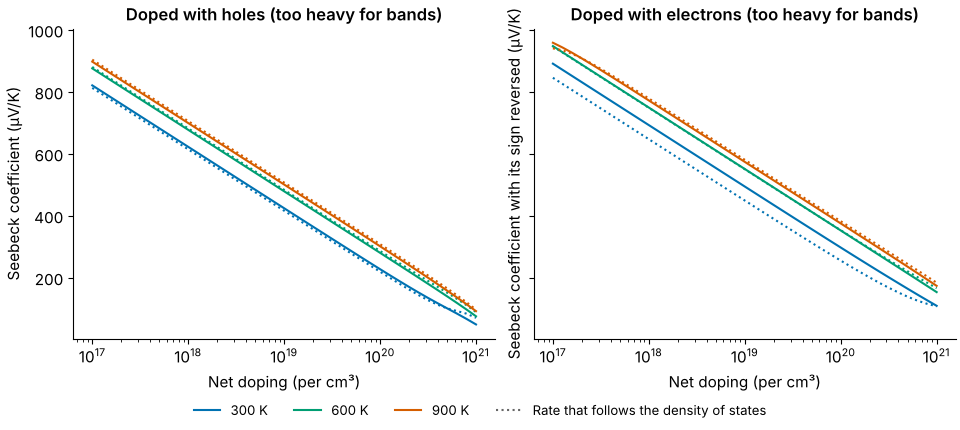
The Seebeck coefficient of Y2V4Cu3O16 (S3) from its bands alone, for grains side by side. Solid lines give every carrier the same time between collisions, and dotted ones a rate of scattering in proportion to the density of states. Where the carriers are too heavy for bands, the values are only formal.

With holes, which are too heavy for band transport, so that these are formal values, BoltzTraP2's sums give the following, with S in μV/K:

| T (K) | Net doping per cm³ | Fermi level into the band (eV) | S xx | S yy | S zz | Mean S | Mean S in the second model | σ/τ (S/(m s)) |
| --- | --- | --- | --- | --- | --- | --- | --- | --- |
| 300 | 10¹⁷ | −0.195 | +829 | +783 | +716 | +821 | +813 | 5.90×10¹⁴ |
| 300 | 3×10¹⁷ | −0.167 | +734 | +688 | +621 | +726 | +718 | 1.77×10¹⁵ |
| 300 | 10¹⁸ | −0.135 | +630 | +584 | +517 | +623 | +614 | 5.90×10¹⁵ |
| 300 | 3×10¹⁸ | −0.107 | +535 | +490 | +423 | +528 | +520 | 1.77×10¹⁶ |
| 300 | 10¹⁹ | −0.075 | +432 | +386 | +319 | +424 | +416 | 5.89×10¹⁶ |
| 300 | 3×10¹⁹ | −0.046 | +337 | +292 | +224 | +330 | +322 | 1.76×10¹⁷ |
| 300 | 10²⁰ | −0.010 | +234 | +190 | +118 | +228 | +219 | 5.76×10¹⁷ |
| 300 | 3×10²⁰ | +0.032 | +142 | +109 | +30 | +139 | +131 | 1.65×10¹⁸ |
| 300 | 10²¹ | +0.118 | +49 | +70 | −48 | +49 | +70 | 4.89×10¹⁸ |
| 600 | 10¹⁷ | −0.430 | +878 | +880 | +786 | +876 | +880 | 5.25×10¹⁴ |
| 600 | 3×10¹⁷ | −0.373 | +783 | +786 | +692 | +781 | +786 | 1.58×10¹⁵ |
| 600 | 10¹⁸ | −0.311 | +680 | +682 | +588 | +677 | +682 | 5.25×10¹⁵ |
| 600 | 3×10¹⁸ | −0.254 | +585 | +587 | +493 | +583 | +587 | 1.57×10¹⁶ |
| 600 | 10¹⁹ | −0.191 | +481 | +484 | +389 | +479 | +484 | 5.24×10¹⁶ |
| 600 | 3×10¹⁹ | −0.133 | +386 | +390 | +295 | +384 | +389 | 1.57×10¹⁷ |
| 600 | 10²⁰ | −0.066 | +282 | +290 | +193 | +280 | +286 | 5.18×10¹⁷ |
| 600 | 3×10²⁰ | +0.003 | +186 | +208 | +106 | +185 | +194 | 1.51×10¹⁸ |
| 600 | 10²¹ | +0.118 | +74 | +142 | +118 | +75 | +89 | 4.52×10¹⁸ |
| 900 | 10¹⁷ | −0.677 | +897 | +947 | +944 | +898 | +904 | 4.71×10¹⁴ |
| 900 | 3×10¹⁷ | −0.592 | +802 | +854 | +849 | +803 | +809 | 1.41×10¹⁵ |
| 900 | 10¹⁸ | −0.499 | +698 | +751 | +745 | +699 | +706 | 4.71×10¹⁵ |
| 900 | 3×10¹⁸ | −0.413 | +604 | +656 | +651 | +605 | +611 | 1.41×10¹⁶ |
| 900 | 10¹⁹ | −0.320 | +500 | +553 | +549 | +501 | +507 | 4.70×10¹⁶ |
| 900 | 3×10¹⁹ | −0.233 | +405 | +459 | +458 | +406 | +412 | 1.41×10¹⁷ |
| 900 | 10²⁰ | −0.135 | +300 | +358 | +367 | +301 | +308 | 4.64×10¹⁷ |
| 900 | 3×10²⁰ | −0.038 | +203 | +270 | +314 | +205 | +212 | 1.35×10¹⁸ |
| 900 | 10²¹ | +0.106 | +87 | +181 | +354 | +92 | +97 | 3.97×10¹⁸ |

With four different tenths of the k-points left out of the fit, the mean S at 300 K and 10¹⁹ holes per cm³ is +424.3, +424.3, +424.3 and +424.3.

With electrons, which are too heavy for band transport, so that these are formal values, BoltzTraP2's sums give the following, with S in μV/K:

| T (K) | Net doping per cm³ | Fermi level into the band (eV) | S xx | S yy | S zz | Mean S | Mean S in the second model | σ/τ (S/(m s)) |
| --- | --- | --- | --- | --- | --- | --- | --- | --- |
| 300 | 10¹⁷ | −0.221 | −873 | −902 | −908 | −891 | −846 | 1.05×10¹⁴ |
| 300 | 3×10¹⁷ | −0.193 | −779 | −808 | −814 | −796 | −751 | 3.16×10¹⁴ |
| 300 | 10¹⁸ | −0.162 | −675 | −704 | −710 | −693 | −647 | 1.05×10¹⁵ |
| 300 | 3×10¹⁸ | −0.133 | −580 | −609 | −616 | −598 | −553 | 3.16×10¹⁵ |
| 300 | 10¹⁹ | −0.102 | −477 | −506 | −513 | −494 | −449 | 1.05×10¹⁶ |
| 300 | 3×10¹⁹ | −0.073 | −382 | −411 | −421 | −400 | −356 | 3.12×10¹⁶ |
| 300 | 10²⁰ | −0.041 | −279 | −309 | −326 | −297 | −255 | 1.01×10¹⁷ |
| 300 | 3×10²⁰ | −0.010 | −186 | −218 | −252 | −206 | −171 | 2.78×10¹⁷ |
| 300 | 10²¹ | +0.031 | −83 | −123 | −180 | −109 | −108 | 7.22×10¹⁷ |
| 600 | 10¹⁷ | −0.492 | −934 | −953 | −987 | −948 | −947 | 6.16×10¹³ |
| 600 | 3×10¹⁷ | −0.436 | −839 | −859 | −892 | −853 | −852 | 1.85×10¹⁴ |
| 600 | 10¹⁸ | −0.373 | −736 | −755 | −789 | −749 | −749 | 6.15×10¹⁴ |
| 600 | 3×10¹⁸ | −0.317 | −641 | −660 | −694 | −655 | −654 | 1.85×10¹⁵ |
| 600 | 10¹⁹ | −0.254 | −537 | −557 | −590 | −551 | −550 | 6.14×10¹⁵ |
| 600 | 3×10¹⁹ | −0.197 | −443 | −462 | −496 | −456 | −456 | 1.84×10¹⁶ |
| 600 | 10²⁰ | −0.134 | −339 | −358 | −392 | −353 | −353 | 6.04×10¹⁶ |
| 600 | 3×10²⁰ | −0.074 | −244 | −263 | −298 | −258 | −262 | 1.74×10¹⁷ |
| 600 | 10²¹ | −0.001 | −142 | −156 | −191 | −153 | −166 | 5.12×10¹⁷ |
| 900 | 10¹⁷ | −0.773 | −936 | −968 | −992 | −959 | −940 | 4.63×10¹³ |
| 900 | 3×10¹⁷ | −0.688 | −873 | −874 | −908 | −875 | −879 | 1.38×10¹⁴ |
| 900 | 10¹⁸ | −0.595 | −773 | −771 | −806 | −772 | −779 | 4.60×10¹⁴ |
| 900 | 3×10¹⁸ | −0.510 | −679 | −676 | −711 | −678 | −684 | 1.38×10¹⁵ |
| 900 | 10¹⁹ | −0.416 | −575 | −572 | −608 | −574 | −581 | 4.60×10¹⁵ |
| 900 | 3×10¹⁹ | −0.331 | −480 | −477 | −513 | −479 | −486 | 1.37×10¹⁶ |
| 900 | 10²⁰ | −0.236 | −377 | −373 | −409 | −375 | −382 | 4.54×10¹⁶ |
| 900 | 3×10²⁰ | −0.148 | −282 | −277 | −313 | −280 | −288 | 1.33×10¹⁷ |
| 900 | 10²¹ | −0.042 | −181 | −169 | −206 | −174 | −184 | 4.03×10¹⁷ |

With four different tenths of the k-points left out of the fit, the mean S at 300 K and 10¹⁹ electrons per cm³ is −494.4, −494.4, −494.4 and −494.4.

### Limits

The error bar on a Seebeck coefficient from the bands alone is its largest change when a tenth of the k-points is left out of the fit. That covers the sampling alone, and not the functional or the model. U − J is 3.6 eV on Cu d, as fixed by matching HSE06's moment in this compound. The moments were started opposed, as in the lowest of the calculated orders that fit this cell, and the cell ended with 2.0 μB. That state is kept at every temperature. That parts the two spins' edges by 66 meV for holes and 22 meV for electrons. Once heat disorders the moments both spins would count alike, which can double a band's effective density of states and add up to (k/e) ln 2 to the size of its Seebeck coefficient. Any open shell's filling is the one in which the run settled, and wasn't compared with others. No power factor is given. Moments that heat has disordered would scatter the carriers and change their bands, which this calculation leaves out. The holes are so heavy that they may hop, and the Seebeck coefficient of a band then doesn't apply. The electrons are so heavy that they may hop, and the Seebeck coefficient of a band then doesn't apply. The bands are taken as rigid, and as they are at 0 K. Whether the crystal can be doped so far, or survives these temperatures, isn't decided here.
